# Simulated properties of RbVPo3, polymorph S9

The nominal charges in RbVPo3 are Rb +1, V +5 and Po -2. A structure search gave the polymorphs and their orderings their names. “The learned potential” is the interatomic potential of that search. PET-MAD and PET-OMat are open learned potentials, and are named wherever they're used. Our DFT code, like VASP, is a plane-wave DFT code. These logs supplement a report on the compound, whose other calculations supply the inputs that aren't derived here.

S9, an ordered state, as partly relaxed in r²SCAN+rVV10 with no U, in fractional coordinates:
P1; a 7.555, b 9.605, c 11.242, α 96.4, β 106.3, γ 106.9
Rb 0.642 0.805 0.484
Rb 0.638 0.396 0.324
Rb 0.130 0.581 0.757
Rb 0.581 0.986 0.964
V 0.769 0.561 0.995
V 0.255 0.068 0.468
V 0.001 0.810 0.229
V 0.488 0.307 0.734
Po 0.663 0.183 0.589
Po 0.636 0.622 0.753
Po 0.019 0.840 0.994
Po 0.381 0.997 0.268
Po 0.595 0.696 0.141
Po 0.123 0.761 0.473
Po 0.195 0.048 0.701
Po 0.401 0.351 0.957
Po 0.912 0.061 0.306
Po 0.852 0.327 0.900
Po 0.265 0.362 0.514
Po 0.059 0.537 0.196
Rb has 8 or 9 Po at 3.58–4.32 Å; V has 6 Po at 2.69–2.87 Å.
By those neighbours, the Rb polyhedra share corners, edges and faces with one another and form a three-dimensional network; the V polyhedra share faces with one another and form chains. All the bonds between cations and anions together form a three-dimensional network.

A calculation below may use another cell or other axes, or relax the structure again.

## Magnetism of RbVPo3, polymorph S9

These runs are our DFT code's, and start from VASP's structure. Unless another functional is named they are based on r²SCAN, with a Hubbard U where the polymorph has one.

These runs look for the magnetic ground state. They fix a Hubbard U, try several fillings of the open shells, and go on to compare spin orders where there are any to compare.

Starting structure, polymorph S9, from a relaxation in r²SCAN+rVV10 that didn't meet its tolerances
atoms  volume (Å³ an atom)
20     36.604

The state that goes on, after relaxation of the cell and atoms in r²SCAN+D4, polymorph S9
state    atoms  volume (Å³ an atom)  space group  E (eV)         gap (eV)  moments (μB)
start 1  20     37.586               P1           -227655.14783  0.0       V +2.17,+2.17,+2.22,+2.21 Po |m| 0.04 to 0.14

The primitive cell to which the supercells and wavevectors below refer, and its spins, polymorph S9
a =   7.7848   0.0290  -0.0563  (Å; length 7.785)
b =  -2.9613   9.2722  -0.2432  (Å; length 9.737)
c =  -3.3133  -2.5600  10.4983  (Å; length 11.302)
element  fractional position   moment (μB)
V        0.7825 0.5527 0.9918  +2.17
V        0.2559 0.0790 0.4714  +2.17
V        0.0115 0.8126 0.2303  +2.22
V        0.4797 0.3102 0.7373  +2.21

The order that is called the lowest from here on, polymorph S9
uuuddddu in 100/011/002

Heisenberg fit, E = −Σ J s·s′ over pairs of unit spins within 9.0 Å, polymorph S9: 52 orders, rms energy 86.715 meV, rms miss of an order that is left out 35.684 meV
pair  distance (Å)  pairs a cell  J (meV)         error (meV)
V–V   3.03–3.03     1             -2.539          5.047
V–V   3.09–3.10     2             -1.064          3.243
V–V   3.15–3.15     1             -0.306          4.984
V–V   6.13–6.13     1             22.610          4.456
V–V   6.16–6.17     2             18.211          2.928
V–V   6.22–6.22     1             13.096          4.435
V–V   7.64–7.64     1             not determined
V–V   7.78–7.79     4             1.451           1.030
V–V   8.09–8.09     1             not determined
V–V   8.16–8.16     1             not determined
V–V   8.23–8.23     1             not determined
V–V   8.36–8.36     1             not determined
V–V   8.53–8.55     3             not determined
V–V   8.55–8.55     1             not determined
V–V   8.66–8.66     1             not determined
V–V   8.75–8.75     1             not determined
V–V   8.77–8.77     1             not determined
V–V   8.80–8.80     1             not determined
V–V   8.83–8.83     1             not determined
V–V   8.92–8.92     1             not determined
V–V   9.00–9.00     1             not determined

Our DFT code, HSE06, polymorph S9, the lowest order, run in supercell 100/011/002
Crystal: 40 atoms, lattice volume = 1503.429 Å³
Magnetization: 0.0000 μB (376.0000 up, 376.0000 down)
Absolute magnetization: 21.2918 μB (∫|ρ↑−ρ↓|, with the PAW one-centre terms)
E sigma→0 (E₀):  -454977.727764 eV

Our DFT code, HSE06, polymorph S9, a rival (uuuudddd in 100/011/002), run in supercell 100/011/002
Crystal: 40 atoms, lattice volume = 1503.429 Å³
Magnetization: 0.0000 μB (376.0000 up, 376.0000 down)
Absolute magnetization: 23.1510 μB (∫|ρ↑−ρ↓|, with the PAW one-centre terms)
E sigma→0 (E₀):  -454977.214709 eV

That rival above the lowest order, polymorph S9. It is the closest among the orders that fit one supercell with the lowest, kept their moments before the hybrid and differ from it in the fitted pairs' alignments. The hybrid's difference is rounded to a hundredth of a meV
functional  meV a primitive cell
r²SCAN      33.493
HSE06       256.530
other orders that lie below that rival in r²SCAN and weren't run in HSE06: 2, the nearest within 6.594 meV of the lowest
a hybrid run here has next to no gap, so its net moment needn't follow its count of spins, and the difference can include a change of band filling

No Monte Carlo for polymorph S9, as the fit doesn't determine the couplings: it misses an order that is left out by over two fifths of the rms energy
range of the orders' energies, a spin, over k_B (K): 737

The lowest order after its own relaxation in r²SCAN+D4, polymorph S9. A supercell has its own k-mesh, so this energy doesn't compare with the primitive cell's
state         atoms  volume (Å³ an atom)  space group  E (eV)         gap (eV)  moments (μB)
lowest order  40     37.677               P1           -455310.70208  0.184     V +1.98,+2.00,+1.95,-2.00,-1.98,-2.00,-1.95,+2.00



Our DFT code, the lowest of the runs with spin–orbit coupling, polymorph S9. Fully relativistic potentials give this energy a zero of its own
Magnetization: |M| = 0.0000 μB,  M = (-0.0000, +0.0000, -0.0000) μB
E sigma→0 (E₀):  -453777.845637 eV

Our DFT code, high-frequency dielectric response in HSE06, polymorph S9
The run had next to no gap, or gave an implausible tensor, so it sets no share of exact exchange, and the final method is HSE06+D4.

### Limits

An order is the lowest only among the collinear ones that were tried, and on the one state of the open shells that they started from. Any temperature is for classical spins with fitted couplings. For an open f shell that isn't half filled, those leave out the shell's large anisotropy, and the temperature is no prediction.

## Thermal conductivity of the lattice of polymorph S9

The potential here is PET-MAD (pet-mad-s v1.6.0), an open one that learned r²SCAN and covers these elements. It has no spin–orbit coupling, and no bar covers that. Po is given a mass of 208.98, and the heat and damage of radioactive decay are left out.

Phonons carry heat in two ways. Each mode travels as a particle until it is scattered, which gives κ = Σ c·v·v·τ/V from its heat capacity c, group velocity v and lifetime τ. Where branches lie closer together than their widths, heat also passes between them like a wave. That second part, the coherence, comes from the terms of the Green–Kubo formula that join two different branches at one wave vector, each weighted by a Lorentzian of their difference in frequency with the sum of their widths. It is negligible in simple crystals, but its share grows with temperature, and it can dominate in large or soft cells. Both need the modes' widths, and so the cubic part of the energy.

### Polymorph S9

The structure (20 atoms in the primitive cell) is at rest in the potential, and its harmonic constants come from a supercell of 160 atoms.

#### How anharmonic it is

Six supercells were drawn at each temperature from the harmonic phonons' own distribution of displacements, with zero-point motion and without modes under 0.3 THz. The measure is the rms of the force that the harmonic constants miss, over the rms of the whole force. Perturbation theory is taken here to be rough where that passes 0.4.

| T (K) | All atoms | V | Rb | Po |
| --- | --- | --- | --- | --- |
| 100 | 0.202 | 0.193 | 0.245 | 0.203 |
| 300 | 0.301 | 0.276 | 0.397 | 0.300 |
| 600 | 0.441 | 0.440 | 0.512 | 0.432 |

#### Third-order force constants

Each atom of the primitive cell was moved by ±0.03 Å along each axis, together with each atom within 6.80 Å of it, in a supercell of 80 atoms. That took 23,400 supercells. From the force F on a third atom, Φ = −[F(+,+) − F(+,−) − F(−,+) + F(−,−)]/(4h²), where h is the step. The constants were kept for the 11,486 ordered sets of three atoms, the first in the primitive cell, that all lie within that range of one another. They should not depend on the order of the three, and averaging over the orders changed them by 1.54%. They should also sum to zero over any one atom, since moving the whole crystal costs nothing. The cut-off breaks that rule slightly, and restoring it changed them by 2.99%.

#### Widths

A mode decays into two others, or merges with one, at a rate given by the golden rule, and its width is that rate over 2π. The sum runs over a mesh of 324 wave vectors, of which 164 are distinct, with tetrahedra for the conservation of energy. Natural isotopes add a width that doesn't depend on temperature. Widths here are full widths in THz, and a lifetime is τ = 1/(2π × width). These are the optical modes at Γ. The rule fails for a mode that is wider than its frequency, and overstates the isotopes' width in a flat branch. No separate long-range electric term is added to the phonons, so the splitting of longitudinal from transverse optical modes is missing at Γ and rough near it.

| Mode | THz | Width at 100 K | 300 K | 600 K | From isotopes | Lifetime at 300 K (ps) |
| --- | --- | --- | --- | --- | --- | --- |
| 4 | 0.61 | 0.0980 | 0.2978 | 0.5964 | 0.0000 | 0.534 |
| 5 | 0.66 | 0.1953 | 0.5944 | overdamped | 0.0000 | 0.268 |
| 6 | 0.74 | 0.0816 | 0.2498 | 0.5006 | 0.0000 | 0.637 |
| 7 | 0.90 | 0.0682 | 0.2085 | 0.4179 | 0.0000 | 0.763 |
| 8 | 0.93 | 0.0818 | 0.2488 | 0.4983 | 0.0000 | 0.640 |
| 9 | 1.01 | 0.0582 | 0.1767 | 0.3538 | 0.0000 | 0.901 |
| 10 | 1.08 | 0.2240 | 0.6811 | overdamped | 0.0000 | 0.234 |
| 11 | 1.17 | 0.0774 | 0.2351 | 0.4707 | 0.0001 | 0.677 |
| 12 | 1.24 | 0.0657 | 0.2013 | 0.4034 | 0.0000 | 0.791 |
| 13 | 1.26 | 0.0388 | 0.1213 | 0.2436 | 0.0001 | 1.31 |
| 14 | 1.30 | 0.0503 | 0.1535 | 0.3076 | 0.0001 | 1.04 |
| 15 | 1.37 | 0.0472 | 0.1453 | 0.2913 | 0.0001 | 1.10 |
| 16 | 1.39 | 0.0560 | 0.1734 | 0.3480 | 0.0000 | 0.918 |
| 17 | 1.42 | 0.0546 | 0.1673 | 0.3355 | 0.0000 | 0.951 |
| 18 | 1.47 | 0.0691 | 0.2107 | 0.4220 | 0.0000 | 0.755 |
| 19 | 1.51 | 0.0880 | 0.2658 | 0.5320 | 0.0001 | 0.598 |
| 20 | 1.53 | 0.0463 | 0.1407 | 0.2817 | 0.0001 | 1.13 |
| 21 | 1.55 | 0.0990 | 0.3003 | 0.6012 | 0.0001 | 0.530 |
| 22 | 1.61 | 0.0503 | 0.1524 | 0.3052 | 0.0001 | 1.04 |
| 23 | 1.68 | 0.0430 | 0.1308 | 0.2621 | 0.0001 | 1.22 |
| 24 | 1.73 | 0.1112 | 0.3348 | 0.6699 | 0.0001 | 0.475 |
| 25 | 1.76 | 0.0501 | 0.1529 | 0.3064 | 0.0001 | 1.04 |
| 26 | 1.79 | 0.0773 | 0.2352 | 0.4711 | 0.0002 | 0.676 |
| 27 | 1.84 | 0.0373 | 0.1139 | 0.2282 | 0.0002 | 1.40 |
| 28 | 1.90 | 0.1834 | 0.5536 | 1.1081 | 0.0002 | 0.287 |
| 29 | 1.93 | 0.0882 | 0.2658 | 0.5318 | 0.0003 | 0.598 |
| 30 | 2.00 | 0.1316 | 0.3961 | 0.7926 | 0.0005 | 0.401 |
| 31 | 2.05 | 0.1420 | 0.4257 | 0.8513 | 0.0004 | 0.374 |
| 32 | 2.11 | 0.0754 | 0.2305 | 0.4619 | 0.0003 | 0.690 |
| 33 | 2.21 | 0.0396 | 0.1230 | 0.2469 | 0.0000 | 1.29 |
| 34 | 2.24 | 0.0788 | 0.2398 | 0.4805 | 0.0002 | 0.663 |
| 35 | 2.26 | 0.0399 | 0.1242 | 0.2494 | 0.0001 | 1.28 |
| 36 | 2.28 | 0.1450 | 0.4346 | 0.8693 | 0.0003 | 0.366 |
| 37 | 2.41 | 0.1081 | 0.3230 | 0.6460 | 0.0003 | 0.492 |
| 38 | 2.47 | 0.0590 | 0.1788 | 0.3582 | 0.0007 | 0.886 |
| 39 | 2.51 | 0.1089 | 0.3254 | 0.6506 | 0.0007 | 0.488 |
| 40 | 2.54 | 0.0501 | 0.1501 | 0.3002 | 0.0001 | 1.06 |
| 41 | 2.67 | 0.1758 | 0.5198 | 1.0383 | 0.0005 | 0.306 |
| 42 | 2.73 | 0.1065 | 0.3147 | 0.6286 | 0.0000 | 0.506 |
| 43 | 2.81 | 0.0402 | 0.1232 | 0.2472 | 0.0000 | 1.29 |
| 44 | 2.85 | 0.0440 | 0.1329 | 0.2661 | 0.0000 | 1.20 |
| 45 | 2.91 | 0.0865 | 0.2559 | 0.5113 | 0.0001 | 0.622 |
| 46 | 2.99 | 0.0557 | 0.1788 | 0.3606 | 0.0000 | 0.890 |
| 47 | 3.07 | 0.0555 | 0.1625 | 0.3244 | 0.0000 | 0.979 |
| 48 | 3.39 | 0.0835 | 0.2525 | 0.5058 | 0.0000 | 0.630 |
| 49 | 3.47 | 0.0764 | 0.2545 | 0.5151 | 0.0000 | 0.625 |
| 50 | 4.99 | 0.1415 | 0.4388 | 0.8814 | 0.0000 | 0.363 |
| 51 | 5.63 | 0.1434 | 0.4007 | 0.7958 | 0.0003 | 0.397 |
| 52 | 5.69 | 0.1122 | 0.3114 | 0.6180 | 0.0000 | 0.511 |
| 53 | 5.95 | 0.1045 | 0.2920 | 0.5800 | 0.0001 | 0.545 |
| 54 | 6.02 | 0.0818 | 0.2241 | 0.4440 | 0.0001 | 0.710 |
| 55 | 6.08 | 0.0996 | 0.2710 | 0.5366 | 0.0000 | 0.587 |
| 56 | 6.25 | 0.0701 | 0.1924 | 0.3814 | 0.0002 | 0.826 |
| 57 | 6.27 | 0.0970 | 0.2592 | 0.5122 | 0.0002 | 0.613 |
| 58 | 6.37 | 0.0861 | 0.2334 | 0.4619 | 0.0002 | 0.681 |
| 59 | 6.44 | 0.1590 | 0.4234 | 0.8364 | 0.0000 | 0.376 |
| 60 | 7.21 | 0.1292 | 0.3465 | 0.6846 | 0.0000 | 0.459 |

Over the whole mesh at 300 K, with the branches numbered by frequency and the means weighted by heat capacity:

| Branch | Mean THz | Heat capacity (kJ/(m³ K)) | Mean speed (km/s) | Mean width (THz) | Particle conductivity (mW/(m K)) |
| --- | --- | --- | --- | --- | --- |
| 1 | 0.34 | 17.8 | 0.779 | 0.1321 | 14.8 |
| 2 | 0.43 | 17.9 | 0.659 | 0.1164 | 12.5 |
| 3 | 0.54 | 17.9 | 0.517 | 0.1222 | 9.5 |
| 4 | 0.63 | 18.0 | 0.393 | 0.1600 | 1.8 |
| 5 | 0.72 | 18.0 | 0.376 | 0.1636 | 1.4 |
| 6 | 0.79 | 18.0 | 0.381 | 0.1753 | 1.3 |
| 7 | 0.88 | 18.0 | 0.394 | 0.2671 | 1.2 |
| 8 | 0.96 | 18.0 | 0.346 | 0.2432 | 0.9 |
| 9 | 1.03 | 18.0 | 0.327 | 0.2847 | 0.7 |
| 10 | 1.10 | 18.0 | 0.306 | 0.2643 | 0.5 |
| 11 | 1.16 | 18.0 | 0.274 | 0.2417 | 0.4 |
| 12 | 1.21 | 17.9 | 0.240 | 0.2214 | 0.4 |
| 13 | 1.26 | 17.9 | 0.235 | 0.2168 | 0.4 |
| 14 | 1.30 | 17.9 | 0.201 | 0.2303 | 0.3 |
| 15 | 1.34 | 17.9 | 0.224 | 0.2153 | 0.3 |
| 16 | 1.38 | 17.9 | 0.265 | 0.1977 | 0.5 |
| 17 | 1.42 | 17.9 | 0.274 | 0.2118 | 0.5 |
| 18 | 1.46 | 17.9 | 0.269 | 0.2173 | 0.5 |
| 19 | 1.50 | 17.9 | 0.237 | 0.2325 | 0.3 |
| 20 | 1.53 | 17.9 | 0.243 | 0.2260 | 0.4 |
| 21 | 1.57 | 17.9 | 0.204 | 0.2550 | 0.3 |
| 22 | 1.61 | 17.9 | 0.195 | 0.2372 | 0.2 |
| 23 | 1.65 | 17.9 | 0.193 | 0.2147 | 0.2 |
| 24 | 1.70 | 17.9 | 0.229 | 0.2358 | 0.3 |
| 25 | 1.75 | 17.9 | 0.240 | 0.2091 | 0.4 |
| 26 | 1.80 | 17.9 | 0.219 | 0.2565 | 0.2 |
| 27 | 1.85 | 17.9 | 0.208 | 0.2783 | 0.2 |
| 28 | 1.91 | 17.9 | 0.197 | 0.3278 | 0.2 |
| 29 | 1.95 | 17.9 | 0.150 | 0.3407 | 0.1 |
| 30 | 1.99 | 17.9 | 0.139 | 0.3380 | 0.1 |
| 31 | 2.05 | 17.8 | 0.182 | 0.2909 | 0.2 |
| 32 | 2.13 | 17.8 | 0.264 | 0.2519 | 0.5 |
| 33 | 2.19 | 17.8 | 0.290 | 0.2472 | 0.5 |
| 34 | 2.24 | 17.8 | 0.231 | 0.2508 | 0.3 |
| 35 | 2.29 | 17.8 | 0.212 | 0.2609 | 0.2 |
| 36 | 2.33 | 17.8 | 0.222 | 0.2357 | 0.3 |
| 37 | 2.39 | 17.8 | 0.263 | 0.2951 | 0.4 |
| 38 | 2.45 | 17.8 | 0.221 | 0.3106 | 0.2 |
| 39 | 2.50 | 17.8 | 0.218 | 0.2754 | 0.2 |
| 40 | 2.56 | 17.8 | 0.257 | 0.2208 | 0.4 |
| 41 | 2.62 | 17.7 | 0.201 | 0.2250 | 0.3 |
| 42 | 2.69 | 17.7 | 0.229 | 0.2950 | 0.3 |
| 43 | 2.77 | 17.7 | 0.251 | 0.2267 | 0.5 |
| 44 | 2.84 | 17.7 | 0.167 | 0.1941 | 0.2 |
| 45 | 2.92 | 17.7 | 0.336 | 0.2065 | 0.9 |
| 46 | 3.03 | 17.7 | 0.307 | 0.1546 | 0.9 |
| 47 | 3.07 | 17.6 | 0.229 | 0.1486 | 0.5 |
| 48 | 3.29 | 17.6 | 0.609 | 0.2041 | 2.3 |
| 49 | 3.71 | 17.5 | 1.440 | 0.5777 | 3.7 |
| 50 | 4.65 | 17.2 | 1.948 | 0.5630 | 7.3 |
| 51 | 5.62 | 16.8 | 0.126 | 0.3236 | 0.1 |
| 52 | 5.76 | 16.8 | 0.314 | 0.2926 | 0.4 |
| 53 | 5.90 | 16.7 | 0.384 | 0.2751 | 0.6 |
| 54 | 6.03 | 16.7 | 0.249 | 0.2712 | 0.2 |
| 55 | 6.14 | 16.6 | 0.146 | 0.2599 | 0.1 |
| 56 | 6.26 | 16.6 | 0.057 | 0.2144 | 0.0 |
| 57 | 6.29 | 16.6 | 0.085 | 0.1795 | 0.0 |
| 58 | 6.35 | 16.5 | 0.132 | 0.1724 | 0.1 |
| 59 | 6.63 | 16.4 | 0.942 | 0.3127 | 3.1 |
| 60 | 7.13 | 16.2 | 0.194 | 0.3340 | 0.1 |

The heat capacity comes to 1.06 MJ/(m³ K), and the last column to 0.0761 W/(m K). The mean mode moves at 0.33 km/s and has a width of 0.25 THz, against a mean spacing between branches of 7.20/60 = 0.12 THz. Weighted by the particle conductivity, the median speed is 1.28 km/s, the median lifetime 1.3 ps and the median mean free path 0.97 nm.

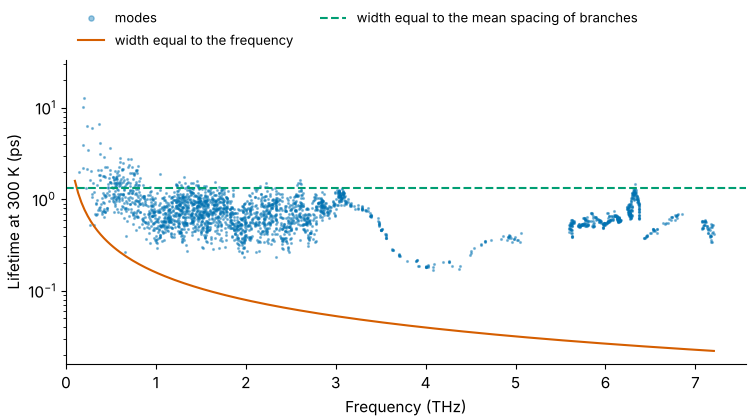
The lifetimes at 300 K of 2,500 modes of S9, picked at random from the mesh's distinct wave vectors. Modes below the dashed line overlap their neighbours, as do some above it where branches crowd. Below the solid line a mode would hardly oscillate, and 1 of those drawn lies there.

#### The conductivity

Conductivities are in W/(m K). x, y and z are the Cartesian axes in which the conventional cell's unit vectors are a = (1.000, −0.024, −0.017), b = (−0.325, 0.945, −0.030), c = (−0.307, −0.235, 0.922).

| T (K) | xx | yy | zz | yz | xz | xy | Mean as particles | Mean between branches | Mean in total | Width ÷ frequency, capped at 100%, mean by heat capacity |
| --- | --- | --- | --- | --- | --- | --- | --- | --- | --- | --- |
| 50 | 0.174 | 0.461 | 0.784 | 0.385 | 0.089 | 0.054 | 0.383 | 0.089 | 0.473 | 2.6% |
| 100 | 0.121 | 0.335 | 0.571 | 0.282 | 0.060 | 0.037 | 0.213 | 0.129 | 0.342 | 4.9% |
| 150 | 0.106 | 0.283 | 0.472 | 0.228 | 0.047 | 0.029 | 0.148 | 0.139 | 0.287 | 7.1% |
| 200 | 0.099 | 0.252 | 0.412 | 0.193 | 0.038 | 0.024 | 0.113 | 0.142 | 0.254 | 9.4% |
| 300 | 0.094 | 0.217 | 0.339 | 0.150 | 0.029 | 0.019 | 0.076 | 0.140 | 0.216 | 13.9% |
| 400 | 0.092 | 0.196 | 0.296 | 0.123 | 0.023 | 0.016 | 0.057 | 0.137 | 0.195 | 18.4% |
| 500 | 0.091 | 0.182 | 0.267 | 0.105 | 0.019 | 0.014 | 0.046 | 0.134 | 0.180 | 22.9% |
| 600 | 0.091 | 0.172 | 0.246 | 0.092 | 0.016 | 0.012 | 0.038 | 0.132 | 0.170 | 27.4% |
| 750 | 0.092 | 0.161 | 0.223 | 0.077 | 0.013 | 0.011 | 0.031 | 0.128 | 0.159 | 33.8% |
| 900 | 0.093 | 0.154 | 0.207 | 0.067 | 0.011 | 0.009 | 0.026 | 0.126 | 0.151 | 39.9% |

At 300 K the principal values are 0.0903, 0.116 and 0.443, and the terms between branches give 65% of the mean. From 300 to 600 K the mean goes as T to the power −0.35, where particles with a classical heat capacity would give −1. The value at 50 K hangs on few modes, and is the least sure.

With the heat capacity C, the mean conductivity gives the diffusivity κ/C, which sets how fast a change of temperature spreads, and the effusivity √(κC), which sets how much heat a surface takes up.

| T (K) | κ (W/(m K)) | C (MJ/(m³ K)) | Diffusivity (mm²/s) | Effusivity (W √s/(m² K)) |
| --- | --- | --- | --- | --- |
| 100 | 0.342 | 0.923 | 0.371 | 560 |
| 300 | 0.216 | 1.06 | 0.205 | 480 |
| 600 | 0.170 | 1.07 | 0.158 | 430 |

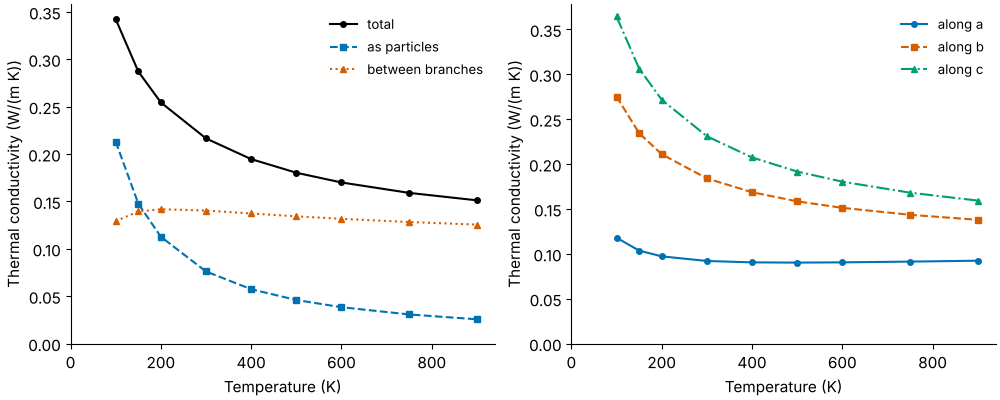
The lattice's thermal conductivity of S9, from the first run (on a mesh, with Lorentzian lines), as the mean over directions with its two parts (left), and in total along the conventional cell's axes (right).

#### Which phonons carry it

| Frequency (THz) | Particle conductivity at 300 K (mW/(m K)) |
| --- | --- |
| 0.00 to 0.36 | 23.7 |
| 0.36 to 0.72 | 15.8 |
| 0.72 to 1.08 | 4.7 |
| 1.08 to 1.44 | 3.2 |
| 1.44 to 1.80 | 2.7 |
| 1.80 to 2.16 | 1.3 |
| 2.16 to 2.52 | 2.2 |
| 2.52 to 2.88 | 1.9 |
| 2.88 to 3.24 | 3.3 |
| 3.24 to 3.60 | 2.1 |
| 3.60 to 3.96 | 2.4 |
| 3.96 to 4.32 | 1.5 |
| 4.32 to 4.68 | 3.5 |
| 4.68 to 5.04 | 3.0 |
| 5.04 to 5.40 | 0.0 |
| 5.40 to 5.77 | 0.2 |
| 5.77 to 6.13 | 1.1 |
| 6.13 to 6.49 | 0.4 |
| 6.49 to 6.85 | 2.9 |
| 6.85 to 7.21 | 0.1 |

| Mean free path up to (nm) | Share of the particle conductivity |
| --- | --- |
| 0.060 | 0.2% |
| 0.12 | 1.8% |
| 0.24 | 7.9% |
| 0.48 | 23.4% |
| 0.96 | 49.8% |
| 1.9 | 57.0% |
| 3.9 | 66.4% |
| 7.7 | 79.6% |
| 15 | 89.9% |

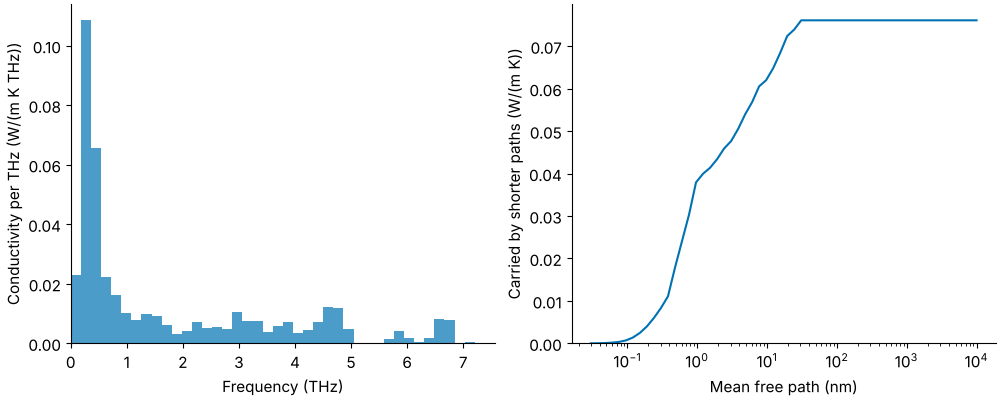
Which phonons of S9 carry the particle part of the conductivity at 300 K, by frequency (left) and accumulated over mean free path (right). Half of it comes from under 0.6 THz, and half from paths shorter than 0.97 nm.

Walls a distance L apart add a rate of about v/L to each mode. This is the mean conductivity with them, taking the terms between branches as unchanged, beside that of an isotopically pure crystal.

| T (K) | Large crystal | L = 10 nm | L = 30 nm | L = 100 nm | L = 1,000 nm | No isotopes |
| --- | --- | --- | --- | --- | --- | --- |
| 100 | 0.342 | 0.256 | 0.290 | 0.318 | 0.339 | 0.342 |
| 300 | 0.216 | 0.199 | 0.208 | 0.213 | 0.216 | 0.216 |
| 600 | 0.170 | 0.164 | 0.168 | 0.169 | 0.170 | 0.170 |

#### Convergence

At 300 K, as means over directions in W/(m K):

| Run | Wave vectors | Range of the constants (Å) | As particles | Between branches | Total |
| --- | --- | --- | --- | --- | --- |
| Main | 324 | 6.80 | 0.076 | 0.140 | 0.216 |
| Coarser mesh | 140 | 6.80 | 0.072 | 0.140 | 0.213 |
| Coarser mesh and shorter range | 140 | 5.58 | 0.099 | 0.144 | 0.244 |

The potential was tested against r²SCAN+rVV10 in a cell of 20 atoms of S9, at rest and with every atom moved at random by about 0.06 Å along each axis, one way and then the opposite way. The part of the forces that changes sign is harmonic, and the part that keeps its sign is anharmonic.

| Part | DFT's rms force (eV/Å) | The potential's over DFT's, by least squares | Rms miss |
| --- | --- | --- | --- |
| Harmonic | 0.3559 | 0.85 | 24% |
| Anharmonic | 0.0742 | 0.88 | 23% |

The runs' differences give an error bar on the mean at 300 K. Where the finer mesh gives more, what a mesh misses is taken to go as its spacing. The particle part goes as the harmonic constants to the power 3.5, over the square of the cubic ones, and the coherence roughly as the root of the harmonic ones. Scaling each set to match DFT's forces gives the last two rows.

| Source | Arithmetic | Change (W/(m K)) |
| --- | --- | --- |
| Mesh, carried on to an endless one | (0.216 − 0.213)/(∛(324/140) − 1) | 0.009 |
| Range of the constants | 0.244 − 0.213 | 0.031 |
| The potential against DFT, in the particle part | 0.076 × (0.88²/0.85^3.5 − 1) | 0.028 |
| The potential against DFT, in the coherence | 0.140 × (1/√0.85 − 1) | 0.012 |

The root of the sum of their squares is 0.044 W/(m K).

A finite mesh misses the longest sound waves, and relaxation times treat collisions that keep the crystal momentum as if they resisted the flow. Both tend to make the value too low, and leaving out four-phonon scattering and defects makes it too high.

### The polymorph's values

At 300 K the mean is 0.22 ± 0.04 W/(m K). That bar is the mean's alone, and covers the mesh and the range of the third-order constants, and the potential's difference from DFT. It doesn't cover the harmonic supercell's size, four-phonon scattering, the shift of frequencies with temperature or defects, which may matter more.

At 300 K S9 conducts 0.0920, 0.184 and 0.231 W/(m K) along its conventional axes a, b and c. Half of its particle part comes from mean free paths under 0.97 nm, and grains of 30 nm would bring the mean down to 0.208 W/(m K).

In S9 the modes' widths at 300 K average 14% of their frequencies, counting none as over 100%, and modes wider than their frequency hold 0.0% of the heat capacity. The theory takes the widths to be small, so the value is far rougher than its bar. For these phonons DFT's structure of S9 was relaxed afresh in PET-MAD, which changed it by 4.7% in volume and up to 0.56 Å in an atom's place. The phonons are those of the result, which can differ from the search's structure too. With the force constants interpolated between the supercell's own wave vectors, S9 has imaginary modes down to 0.02i THz, which are left out of any sum that meets them. They may be artefacts of that interpolation. In S9 44% of the rms force at 600 K isn't harmonic, so its values at that temperature and above are rough. No separate long-range electric term is added to the phonons, so the splitting of longitudinal from transverse optical modes is missing at Γ and rough near it. The values are for a perfect crystal, and assume that the phase survives at each temperature.

Relaxed in PET-MAD, S9 has the same structure as S11, with no atom over 0.01 Å from its counterpart. So these values are that one structure's, and can't tell those polymorphs apart.

## Local structure and the atoms' vibrations of polymorph S9

The potential here is PET-MAD (pet-mad-s v1.6.0), an open one that learned r²SCAN and covers these elements. It has no spin–orbit coupling, and no bar covers that. Po is given a mass of 208.98, and the heat and damage of radioactive decay are left out.

Total scattering and X-ray absorption fine structure see distances between atoms, blurred by vibration. Neighbours tend to move together, so the blur is less than their separate motions would give. For two atoms joined by the unit vector d, the mean square relative displacement is σ² = d·U₁·d + d·U₂·d − 2⟨(d·u₁)(d·u₂)⟩, where U is an atom's own mean square displacement and the last term is summed over all the phonons with their phases.

### Polymorph S9

The phonons are PET-MAD's, from a supercell of 160 atoms and a mesh of 12×8×8 wave vectors. Distances are those of its static structure, with no thermal expansion.

#### Near contacts

Each row is a set of contacts that symmetry makes equal, in the first shell of its two elements. Two elements are listed if their shortest distance is within 1.25 times the larger of their nearest-neighbour distances. A shell ends at the widest gap in their distances that begins within 1.35 times the shortest. σ² is in Å². The last column is the share of the two atoms' separate motion at 300 K that their moving together removes.

| Pair | Length (Å) | In the primitive cell | σ² at 20 K | σ² at 100 K | σ² at 200 K | σ² at 300 K | σ² at 450 K | σ² at 600 K | Correlation |
| --- | --- | --- | --- | --- | --- | --- | --- | --- | --- |
| V–V | 2.550 | 1 | 0.0036 | 0.0054 | 0.0089 | 0.0127 | 0.0186 | 0.0246 | 71% |
| V–V | 2.611 | 1 | 0.0035 | 0.0051 | 0.0082 | 0.0117 | 0.0171 | 0.0226 | 72% |
| Rb–V | 4.524 | 1 | 0.0057 | 0.0128 | 0.0238 | 0.0352 | 0.0524 | 0.0698 | 38% |
| Rb–V | 4.526 | 1 | 0.0059 | 0.0140 | 0.0262 | 0.0388 | 0.0578 | 0.0769 | 37% |
| Rb–V | 4.591 | 1 | 0.0057 | 0.0131 | 0.0244 | 0.0361 | 0.0537 | 0.0715 | 35% |
| Rb–V | 4.615 | 1 | 0.0060 | 0.0140 | 0.0264 | 0.0390 | 0.0582 | 0.0774 | 41% |
| Rb–V | 4.630 | 1 | 0.0059 | 0.0141 | 0.0265 | 0.0393 | 0.0586 | 0.0779 | 28% |
| Rb–V | 4.637 | 1 | 0.0064 | 0.0156 | 0.0295 | 0.0437 | 0.0653 | 0.0868 | 39% |
| Rb–V | 4.650 | 1 | 0.0056 | 0.0127 | 0.0236 | 0.0349 | 0.0520 | 0.0692 | 39% |
| Rb–V | 4.682 | 1 | 0.0058 | 0.0135 | 0.0252 | 0.0372 | 0.0555 | 0.0739 | 31% |
| Rb–V | 4.725 | 1 | 0.0069 | 0.0187 | 0.0357 | 0.0530 | 0.0792 | 0.1055 | 30% |
| Rb–V | 4.800 | 1 | 0.0064 | 0.0155 | 0.0293 | 0.0434 | 0.0647 | 0.0861 | 34% |
| Rb–V | 4.860 | 1 | 0.0064 | 0.0160 | 0.0302 | 0.0448 | 0.0668 | 0.0890 | 33% |
| Rb–V | 4.875 | 1 | 0.0079 | 0.0227 | 0.0436 | 0.0649 | 0.0970 | 0.1292 | 30% |
| Rb–V | 4.955 | 1 | 0.0080 | 0.0230 | 0.0442 | 0.0658 | 0.0984 | 0.1311 | 27% |
| Rb–V | 4.987 | 1 | 0.0070 | 0.0186 | 0.0354 | 0.0525 | 0.0785 | 0.1045 | 32% |
| Rb–V | 5.109 | 1 | 0.0067 | 0.0174 | 0.0332 | 0.0492 | 0.0735 | 0.0978 | 24% |
| Rb–V | 5.406 | 1 | 0.0064 | 0.0166 | 0.0316 | 0.0468 | 0.0699 | 0.0930 | 21% |
| Rb–V | 5.583 | 1 | 0.0071 | 0.0198 | 0.0380 | 0.0564 | 0.0843 | 0.1122 | 22% |
| V–Po | 2.750 | 1 | 0.0023 | 0.0030 | 0.0047 | 0.0067 | 0.0098 | 0.0129 | 86% |
| V–Po | 2.755 | 1 | 0.0023 | 0.0031 | 0.0049 | 0.0069 | 0.0101 | 0.0134 | 84% |
| V–Po | 2.757 | 1 | 0.0024 | 0.0032 | 0.0050 | 0.0072 | 0.0105 | 0.0139 | 85% |
| V–Po | 2.759 | 1 | 0.0023 | 0.0031 | 0.0049 | 0.0069 | 0.0101 | 0.0133 | 85% |
| V–Po | 2.759 | 1 | 0.0023 | 0.0030 | 0.0048 | 0.0067 | 0.0099 | 0.0130 | 86% |
| V–Po | 2.766 | 1 | 0.0024 | 0.0032 | 0.0051 | 0.0072 | 0.0106 | 0.0139 | 85% |
| V–Po | 2.766 | 1 | 0.0024 | 0.0032 | 0.0051 | 0.0073 | 0.0107 | 0.0141 | 84% |
| V–Po | 2.769 | 1 | 0.0023 | 0.0031 | 0.0049 | 0.0070 | 0.0103 | 0.0135 | 86% |
| V–Po | 2.770 | 1 | 0.0024 | 0.0031 | 0.0050 | 0.0071 | 0.0104 | 0.0137 | 85% |
| V–Po | 2.773 | 1 | 0.0025 | 0.0033 | 0.0054 | 0.0076 | 0.0112 | 0.0148 | 85% |
| V–Po | 2.775 | 1 | 0.0025 | 0.0035 | 0.0056 | 0.0080 | 0.0118 | 0.0156 | 84% |
| V–Po | 2.776 | 1 | 0.0024 | 0.0033 | 0.0053 | 0.0075 | 0.0110 | 0.0146 | 85% |
| V–Po | 2.831 | 1 | 0.0028 | 0.0044 | 0.0074 | 0.0107 | 0.0158 | 0.0210 | 76% |
| V–Po | 2.833 | 1 | 0.0026 | 0.0039 | 0.0066 | 0.0095 | 0.0140 | 0.0185 | 78% |
| V–Po | 2.834 | 1 | 0.0026 | 0.0038 | 0.0063 | 0.0091 | 0.0134 | 0.0178 | 79% |
| V–Po | 2.840 | 1 | 0.0027 | 0.0040 | 0.0068 | 0.0097 | 0.0143 | 0.0190 | 80% |
| V–Po | 2.868 | 1 | 0.0028 | 0.0042 | 0.0071 | 0.0103 | 0.0151 | 0.0200 | 76% |
| V–Po | 2.868 | 1 | 0.0029 | 0.0047 | 0.0081 | 0.0118 | 0.0174 | 0.0230 | 77% |
| V–Po | 2.885 | 1 | 0.0028 | 0.0043 | 0.0073 | 0.0106 | 0.0156 | 0.0207 | 75% |
| V–Po | 2.891 | 1 | 0.0029 | 0.0047 | 0.0081 | 0.0117 | 0.0173 | 0.0229 | 74% |
| V–Po | 2.893 | 1 | 0.0029 | 0.0046 | 0.0080 | 0.0115 | 0.0170 | 0.0226 | 76% |
| V–Po | 2.898 | 1 | 0.0028 | 0.0045 | 0.0078 | 0.0113 | 0.0167 | 0.0221 | 75% |
| V–Po | 2.901 | 1 | 0.0030 | 0.0049 | 0.0085 | 0.0123 | 0.0182 | 0.0242 | 74% |
| V–Po | 2.934 | 1 | 0.0031 | 0.0052 | 0.0090 | 0.0131 | 0.0194 | 0.0257 | 71% |
| Rb–Rb | 4.265 | 1 | 0.0079 | 0.0225 | 0.0436 | 0.0650 | 0.0972 | 0.1294 | 37% |
| Rb–Rb | 4.373 | 1 | 0.0082 | 0.0233 | 0.0452 | 0.0673 | 0.1007 | 0.1342 | 37% |
| Rb–Rb | 4.964 | 1 | 0.0107 | 0.0348 | 0.0681 | 0.1018 | 0.1524 | 0.2031 | 28% |
| Rb–Rb | 5.244 | 1 | 0.0109 | 0.0364 | 0.0715 | 0.1068 | 0.1600 | 0.2132 | 25% |
| Rb–Rb | 5.393 | 1 | 0.0114 | 0.0381 | 0.0748 | 0.1118 | 0.1674 | 0.2231 | 36% |
| Rb–Rb | 5.570 | 1 | 0.0105 | 0.0347 | 0.0681 | 0.1017 | 0.1523 | 0.2030 | −6% |
| Rb–Rb | 5.619 | 1 | 0.0083 | 0.0245 | 0.0477 | 0.0711 | 0.1064 | 0.1417 | 6% |
| Rb–Po | 3.640 | 1 | 0.0036 | 0.0076 | 0.0142 | 0.0210 | 0.0312 | 0.0416 | 67% |
| Rb–Po | 3.640 | 1 | 0.0036 | 0.0076 | 0.0142 | 0.0211 | 0.0314 | 0.0418 | 70% |
| Rb–Po | 3.671 | 1 | 0.0038 | 0.0083 | 0.0156 | 0.0231 | 0.0345 | 0.0459 | 64% |
| Rb–Po | 3.694 | 1 | 0.0038 | 0.0083 | 0.0156 | 0.0231 | 0.0345 | 0.0459 | 53% |
| Rb–Po | 3.736 | 1 | 0.0044 | 0.0107 | 0.0205 | 0.0304 | 0.0455 | 0.0606 | 61% |
| Rb–Po | 3.741 | 1 | 0.0043 | 0.0102 | 0.0195 | 0.0290 | 0.0433 | 0.0576 | 62% |
| Rb–Po | 3.764 | 1 | 0.0043 | 0.0105 | 0.0200 | 0.0297 | 0.0444 | 0.0591 | 48% |
| Rb–Po | 3.772 | 1 | 0.0044 | 0.0109 | 0.0208 | 0.0309 | 0.0461 | 0.0614 | 56% |
| Rb–Po | 3.807 | 1 | 0.0042 | 0.0099 | 0.0188 | 0.0280 | 0.0418 | 0.0557 | 57% |
| Rb–Po | 3.808 | 1 | 0.0048 | 0.0122 | 0.0234 | 0.0349 | 0.0521 | 0.0694 | 68% |
| Rb–Po | 3.817 | 1 | 0.0047 | 0.0118 | 0.0227 | 0.0337 | 0.0504 | 0.0671 | 55% |
| Rb–Po | 3.830 | 1 | 0.0054 | 0.0146 | 0.0283 | 0.0421 | 0.0630 | 0.0839 | 56% |
| Rb–Po | 3.869 | 1 | 0.0050 | 0.0130 | 0.0249 | 0.0371 | 0.0555 | 0.0739 | 57% |
| Rb–Po | 3.877 | 1 | 0.0051 | 0.0133 | 0.0257 | 0.0382 | 0.0571 | 0.0761 | 47% |
| Rb–Po | 3.897 | 1 | 0.0052 | 0.0140 | 0.0270 | 0.0402 | 0.0601 | 0.0801 | 41% |
| Rb–Po | 3.904 | 1 | 0.0064 | 0.0194 | 0.0377 | 0.0563 | 0.0843 | 0.1123 | 57% |
| Rb–Po | 3.915 | 1 | 0.0056 | 0.0157 | 0.0305 | 0.0454 | 0.0680 | 0.0905 | 49% |
| Rb–Po | 3.924 | 1 | 0.0053 | 0.0145 | 0.0281 | 0.0418 | 0.0626 | 0.0834 | 48% |
| Rb–Po | 3.928 | 1 | 0.0053 | 0.0144 | 0.0278 | 0.0414 | 0.0618 | 0.0824 | 48% |
| Rb–Po | 3.941 | 1 | 0.0051 | 0.0137 | 0.0264 | 0.0393 | 0.0588 | 0.0783 | 49% |
| Rb–Po | 3.947 | 1 | 0.0057 | 0.0161 | 0.0313 | 0.0467 | 0.0698 | 0.0930 | 51% |
| Rb–Po | 3.948 | 1 | 0.0062 | 0.0182 | 0.0354 | 0.0528 | 0.0790 | 0.1053 | 48% |
| Rb–Po | 4.009 | 1 | 0.0061 | 0.0182 | 0.0355 | 0.0530 | 0.0793 | 0.1056 | 33% |
| Rb–Po | 4.018 | 1 | 0.0066 | 0.0202 | 0.0394 | 0.0589 | 0.0881 | 0.1174 | 38% |
| Rb–Po | 4.036 | 1 | 0.0059 | 0.0169 | 0.0329 | 0.0490 | 0.0733 | 0.0977 | 40% |
| Rb–Po | 4.061 | 1 | 0.0064 | 0.0199 | 0.0388 | 0.0579 | 0.0867 | 0.1155 | 38% |
| Rb–Po | 4.119 | 1 | 0.0082 | 0.0275 | 0.0540 | 0.0807 | 0.1209 | 0.1611 | 30% |
| Rb–Po | 4.136 | 1 | 0.0072 | 0.0233 | 0.0456 | 0.0681 | 0.1019 | 0.1358 | 26% |
| Rb–Po | 4.248 | 1 | 0.0072 | 0.0231 | 0.0452 | 0.0676 | 0.1012 | 0.1348 | 18% |
| Rb–Po | 4.254 | 1 | 0.0096 | 0.0344 | 0.0678 | 0.1015 | 0.1520 | 0.2026 | 21% |
| Rb–Po | 4.325 | 1 | 0.0094 | 0.0337 | 0.0664 | 0.0994 | 0.1489 | 0.1984 | 18% |
| Po–Po | 3.212 | 1 | 0.0020 | 0.0041 | 0.0076 | 0.0112 | 0.0167 | 0.0222 | 76% |
| Po–Po | 3.223 | 1 | 0.0020 | 0.0041 | 0.0076 | 0.0113 | 0.0168 | 0.0223 | 77% |
| Po–Po | 3.233 | 1 | 0.0020 | 0.0042 | 0.0079 | 0.0117 | 0.0175 | 0.0232 | 75% |
| Po–Po | 3.238 | 1 | 0.0021 | 0.0045 | 0.0085 | 0.0126 | 0.0188 | 0.0250 | 75% |
| Po–Po | 3.238 | 1 | 0.0021 | 0.0045 | 0.0085 | 0.0126 | 0.0187 | 0.0249 | 76% |
| Po–Po | 3.245 | 1 | 0.0020 | 0.0042 | 0.0079 | 0.0117 | 0.0174 | 0.0232 | 75% |
| Po–Po | 3.255 | 1 | 0.0021 | 0.0046 | 0.0086 | 0.0127 | 0.0189 | 0.0252 | 76% |
| Po–Po | 3.264 | 1 | 0.0022 | 0.0048 | 0.0091 | 0.0134 | 0.0200 | 0.0267 | 74% |
| Po–Po | 3.267 | 1 | 0.0021 | 0.0045 | 0.0085 | 0.0126 | 0.0188 | 0.0250 | 76% |
| Po–Po | 3.286 | 1 | 0.0021 | 0.0045 | 0.0083 | 0.0124 | 0.0184 | 0.0245 | 74% |
| Po–Po | 3.295 | 1 | 0.0022 | 0.0048 | 0.0090 | 0.0133 | 0.0198 | 0.0264 | 71% |
| Po–Po | 3.309 | 1 | 0.0023 | 0.0053 | 0.0100 | 0.0148 | 0.0221 | 0.0295 | 69% |

Where a shell is narrow, a measurement sees its thermal σ² and the static variance of its lengths added together. By kind, and split at any gap of over 0.2 Å, these are:

| Pair | Contacts in the primitive cell | Mean length (Å) | Static variance (Å²) | Thermal σ² at 20 K (Å²) | At 300 K | Range of lengths (Å) | Range of σ² at 300 K |
| --- | --- | --- | --- | --- | --- | --- | --- |
| V–V | 2 | 2.580 | 0.0009 | 0.0035 | 0.0122 | 2.550 to 2.611 | 0.0117 to 0.0127 |
| Rb–V from 4.52 Å | 15 | 4.744 | 0.0296 | 0.0064 | 0.0452 | 4.524 to 5.109 | 0.0349 to 0.0658 |
| Rb–V from 5.41 Å | 2 | 5.495 | 0.0078 | 0.0068 | 0.0516 | 5.406 to 5.583 | 0.0468 to 0.0564 |
| V–Po | 24 | 2.819 | 0.0035 | 0.0026 | 0.0091 | 2.750 to 2.934 | 0.0067 to 0.0131 |
| Rb–Rb from 4.26 Å | 2 | 4.319 | 0.0029 | 0.0081 | 0.0661 | 4.265 to 4.373 | 0.0650 to 0.0673 |
| Rb–Rb from 4.96 Å | 1 | 4.964 | 0.0000 | 0.0107 | 0.1018 | 4.964 to 4.964 | 0.1018 to 0.1018 |
| Rb–Rb from 5.24 Å | 4 | 5.457 | 0.0221 | 0.0103 | 0.0979 | 5.244 to 5.619 | 0.0711 to 0.1118 |
| Rb–Po | 31 | 3.912 | 0.0307 | 0.0056 | 0.0459 | 3.640 to 4.325 | 0.0210 to 0.1015 |
| Po–Po | 12 | 3.255 | 0.0008 | 0.0021 | 0.0125 | 3.212 to 3.309 | 0.0112 to 0.0148 |

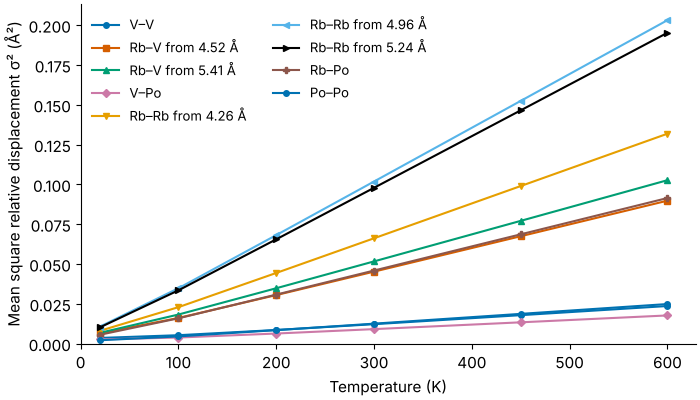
The mean σ² of each kind of near contact in S9. A stiff bond has a small value that rises slowly.

#### Pair distribution

Every pair within 13.5 Å adds a Gaussian of variance σ² at its distance. With ρᵢⱼ(r) the pairs of two elements per Å and per atom, each counted from both of its atoms, ρ the atoms per Å³ and w an element's weight, G(r) = Σ wᵢ·wⱼ·ρᵢⱼ(r)/(⟨w⟩²·r) − 4πr·ρ. Here ρ = 1/38.339. For X-rays w is taken as the atomic number. At 300 K, in 1/Å²:

| r (Å) | X-rays |
| --- | --- |
| 1.20 | −0.39 |
| 1.30 | −0.43 |
| 1.40 | −0.46 |
| 1.50 | −0.49 |
| 1.60 | −0.52 |
| 1.70 | −0.56 |
| 1.80 | −0.59 |
| 1.90 | −0.62 |
| 2.00 | −0.66 |
| 2.10 | −0.69 |
| 2.20 | −0.72 |
| 2.30 | −0.75 |
| 2.40 | −0.78 |
| 2.50 | −0.78 |
| 2.60 | −0.62 |
| 2.70 | 0.14 |
| 2.80 | 0.64 |
| 2.90 | 0.06 |
| 3.00 | −0.39 |
| 3.10 | 0.06 |
| 3.20 | 1.09 |
| 3.30 | 1.06 |
| 3.40 | 0.03 |
| 3.50 | −0.55 |
| 3.60 | −0.48 |
| 3.70 | −0.19 |
| 3.80 | 0.20 |
| 3.90 | 0.69 |
| 4.00 | 0.94 |
| 4.10 | 0.79 |
| 4.20 | 0.63 |
| 4.30 | 0.61 |
| 4.40 | 0.57 |
| 4.50 | 0.44 |
| 4.60 | 0.21 |
| 4.70 | −0.05 |
| 4.80 | −0.23 |
| 4.90 | −0.39 |
| 5.00 | −0.56 |
| 5.10 | −0.62 |
| 5.20 | −0.49 |
| 5.30 | −0.12 |
| 5.40 | 0.31 |
| 5.50 | 0.30 |
| 5.60 | −0.27 |
| 5.70 | −0.81 |
| 5.80 | −0.98 |
| 5.90 | −0.92 |
| 6.00 | −0.78 |
| 6.10 | −0.61 |
| 6.20 | −0.32 |
| 6.30 | 0.15 |
| 6.40 | 0.62 |
| 6.50 | 0.73 |
| 6.60 | 0.40 |
| 6.70 | 0.01 |
| 6.80 | −0.17 |
| 6.90 | −0.15 |
| 7.00 | −0.05 |
| 7.10 | 0.01 |
| 7.20 | 0.00 |
| 7.30 | −0.04 |
| 7.40 | −0.02 |
| 7.50 | 0.10 |
| 7.60 | 0.29 |
| 7.70 | 0.44 |
| 7.80 | 0.49 |
| 7.90 | 0.45 |
| 8.00 | 0.35 |

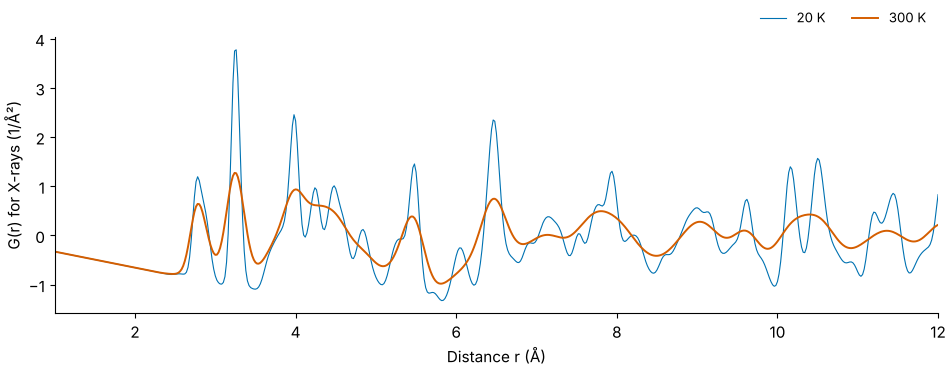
The reduced pair distribution function of S9 at 20 and 300 K, weighted for X-rays. The peaks' widths come from harmonic vibration alone, with no instrument's blur.

#### Kinetic energies and isotopes

An atom's kinetic energy K is half of its share of every mode's energy, and its mean force constant is its mass times its mean square angular frequency. K exceeds the classical 3kT/2 by an amount that, when hot, goes as the force constant over the mass, so among one element's sites the stiffest draws the heavy isotopes most. Modes too soft to count elsewhere are given their classical energy here. For a nominal isotope one unit heavier than the element's mean mass m, whether or not it has one, ln β = (K/kT − 3/2)/(m + 1), to first order in the mass. For the first site below at 300 K that is (41.418/25.852 − 1.5)/(50.94 + 1) = 1.97×10⁻³. Between two phases at equilibrium the difference of their 1000 ln β is the vibrational part of the fractionation, per thousand. In the heaviest elements the nucleus's size matters more.

| Element | Atoms | Nearest neighbour (Å) | K at 20 K (meV) | K at 300 K | K at 600 K | Force constant (N/m) | 1000 ln β at 300 K | At 600 K |
| --- | --- | --- | --- | --- | --- | --- | --- | --- |
| V | 1 | 2.550 | 17.025 | 41.418 | 78.892 | 108 | 1.97 | 0.50 |
| V | 1 | 2.611 | 16.963 | 41.409 | 78.887 | 108 | 1.96 | 0.50 |
| V | 1 | 2.550 | 16.717 | 41.330 | 78.847 | 105 | 1.90 | 0.48 |
| V | 1 | 2.611 | 16.853 | 41.368 | 78.866 | 106 | 1.93 | 0.49 |
| Rb | 1 | 3.694 | 5.722 | 39.064 | 77.699 | 19 | 0.13 | 0.03 |
| Rb | 1 | 3.671 | 5.394 | 39.030 | 77.682 | 17 | 0.11 | 0.03 |
| Rb | 1 | 3.640 | 5.746 | 39.064 | 77.699 | 19 | 0.13 | 0.03 |
| Rb | 1 | 3.640 | 5.470 | 39.043 | 77.689 | 18 | 0.12 | 0.03 |
| Po | 1 | 2.759 | 6.441 | 39.218 | 77.777 | 73 | not calculated | not calculated |
| Po | 1 | 2.885 | 6.212 | 39.146 | 77.741 | 61 | not calculated | not calculated |
| Po | 1 | 2.759 | 6.374 | 39.208 | 77.772 | 72 | not calculated | not calculated |
| Po | 1 | 2.834 | 6.513 | 39.188 | 77.762 | 68 | not calculated | not calculated |
| Po | 1 | 2.769 | 6.464 | 39.209 | 77.773 | 72 | not calculated | not calculated |
| Po | 1 | 2.868 | 6.156 | 39.138 | 77.736 | 60 | not calculated | not calculated |
| Po | 1 | 2.750 | 6.238 | 39.191 | 77.763 | 69 | not calculated | not calculated |
| Po | 1 | 2.831 | 6.182 | 39.143 | 77.739 | 61 | not calculated | not calculated |
| Po | 1 | 2.833 | 6.419 | 39.174 | 77.755 | 66 | not calculated | not calculated |
| Po | 1 | 2.840 | 6.596 | 39.197 | 77.766 | 70 | not calculated | not calculated |
| Po | 1 | 2.755 | 6.423 | 39.213 | 77.775 | 73 | not calculated | not calculated |
| Po | 1 | 2.757 | 6.185 | 39.183 | 77.760 | 68 | not calculated | not calculated |

### Limits

As a test, six supercells were drawn from the harmonic phonons' own distribution of displacements, with zero-point motion. This is the rms force that the harmonic constants miss in them, as a share of the whole, at the first of 100, 300 and 600 K where it passes 40%. A large share need not shift an element's mean frequency much.

| T (K) | All atoms of S9 | V | Rb | Po |
| --- | --- | --- | --- | --- |
| 600 | 44% | 44% | 51% | 43% |

The motion is harmonic, so the peaks are symmetric. These values have no error bar of their own. For these phonons DFT's structure of S9 was relaxed afresh in PET-MAD, which changed it by 4.7% in volume and up to 0.56 Å in an atom's place. The phonons are those of the result, which can differ from the search's structure too. With the force constants interpolated between the supercell's own wave vectors, S9 has imaginary modes down to 0.02i THz, which are left out of any sum that meets them. They may be artefacts of that interpolation. In S9 44% of the rms force at 600 K isn't harmonic, so its values at that temperature and above are rough. No separate long-range electric term is added to the phonons, so the splitting of longitudinal from transverse optical modes is missing at Γ and rough near it. The Rb–Po shell has no clear end, as the next distance after 4.325 Å is 4.579 Å. No neutron scattering length is tabulated for Po in pymatgen, so no G(r) is given for neutrons.

Relaxed in PET-MAD, S9 has the same structure as S11, with no atom over 0.01 Å from its counterpart. So these values are that one structure's, and can't tell those polymorphs apart.

## Molecular dynamics of RbVPo3, polymorph S9

Classical molecular dynamics in the open learned potential PET-MAD (pet-mad-s v1.6.0), which learned r²SCAN, by velocity Verlet with stochastic rescaling of the velocities and of the cell, which sample the constant-temperature, constant-pressure ensemble. It asks whether the structure survives heat, where it melts, and how its atoms move. The nuclei are classical, which overstates the heat capacity and the expansion of light or stiffly bound atoms near room temperature, and understates their motion. The potential has no explicit electrons. The runs last tens of picoseconds in small boxes, so surviving them shows that nothing happens quickly, and says nothing of slow decomposition. PET-MAD has no spin–orbit coupling, and no bar covers that. The atomic mass is taken as 209 for Po, and the heat and damage of radioactive decay are left out.

### The box

Relaxed again in the learned potential PET-MAD, the cell has 20 atoms, with a = 7.940, b = 10.135 and c = 11.202 Å, α = 98.6°, β = 108.5° and γ = 110.3°. Its volume is 38.331 Å³ per atom, 4.7% more than in r²SCAN+rVV10. This is the smallest cell with its shortest edges, and all directions below refer to it.

| Atom | Element | x | y | z |
| --- | --- | --- | --- | --- |
| 1 | V | 0.7796 | 0.5832 | 0.0052 |
| 2 | V | 0.2735 | 0.0812 | 0.5008 |
| 3 | V | 0.9877 | 0.7943 | 0.2175 |
| 4 | V | 0.4827 | 0.2993 | 0.7176 |
| 5 | Rb | 0.6247 | 0.8039 | 0.4873 |
| 6 | Rb | 0.5911 | 0.3904 | 0.3051 |
| 7 | Rb | 0.1378 | 0.5818 | 0.7475 |
| 8 | Rb | 0.6530 | 0.9987 | 0.9591 |
| 9 | Po | 0.6758 | 0.1889 | 0.5919 |
| 10 | Po | 0.6414 | 0.6115 | 0.7432 |
| 11 | Po | 0.0413 | 0.8384 | 0.9920 |
| 12 | Po | 0.3764 | 0.9995 | 0.2842 |
| 13 | Po | 0.5840 | 0.6956 | 0.1267 |
| 14 | Po | 0.1089 | 0.7664 | 0.4788 |
| 15 | Po | 0.2112 | 0.0416 | 0.7233 |
| 16 | Po | 0.3907 | 0.3613 | 0.9378 |
| 17 | Po | 0.9036 | 0.0324 | 0.3137 |
| 18 | Po | 0.8664 | 0.3523 | 0.9034 |
| 19 | Po | 0.2512 | 0.3478 | 0.5026 |
| 20 | Po | 0.0270 | 0.5320 | 0.2103 |

It was repeated 2×2×2 times, which gives 160 atoms and a box 13.7 Å wide at its narrowest. The time step was 3 fs, set by the lightest atom.

### Heating until it flows

Three independent runs began at 100 K and were heated at 20 K/ps at zero pressure, with the cell free to change size and shape. The first run's table has every element. Each row is a mean over 2 ps. An element's order is the projection of its 20 strongest Bragg amplitudes on those of the crystal at rest, Re Σ F(hkl) F₀(hkl)* / Σ |F₀(hkl)|². Vibration lowers it gently, and melting takes it to 0. Its move is the mean squared shift, in Å², of its atoms' mean positions since two rows before. The order counts as lost from where its mean over the atoms stays under 0.25, which sliding layers or turning groups can bring about too. The box flows from where every element's move stays over 1.5 Å².

| T (K) | Enthalpy (meV/atom) | V (Å³/atom) | V order | Rb order | Po order | Mean order | V move | Rb move | Po move |
| --- | --- | --- | --- | --- | --- | --- | --- | --- | --- |
| 120 | 0.0 | 38.901 | 0.98 | 0.92 | 0.96 | 0.96 | 0.00 | 0.00 | 0.00 |
| 160 | 8.7 | 39.209 | 0.98 | 0.91 | 0.95 | 0.95 | 0.01 | 0.13 | 0.02 |
| 199 | 20.7 | 39.291 | 0.97 | 0.87 | 0.93 | 0.93 | 0.02 | 0.14 | 0.03 |
| 239 | 31.3 | 39.315 | 0.96 | 0.83 | 0.91 | 0.90 | 0.04 | 0.10 | 0.05 |
| 279 | 41.5 | 39.616 | 0.94 | 0.69 | 0.84 | 0.83 | 0.14 | 0.60 | 0.15 |
| 319 | 50.5 | 39.860 | 0.94 | 0.58 | 0.86 | 0.82 | 0.03 | 0.81 | 0.04 |
| 358 | 62.0 | 40.118 | 0.93 | 0.56 | 0.84 | 0.80 | 0.05 | 0.37 | 0.06 |
| 398 | 68.3 | 40.125 | 0.95 | 0.61 | 0.86 | 0.83 | 0.06 | 0.21 | 0.07 |
| 438 | 84.4 | 40.022 | 0.92 | 0.53 | 0.80 | 0.77 | 0.06 | 0.23 | 0.07 |
| 478 | 91.4 | 40.147 | 0.94 | 0.57 | 0.84 | 0.80 | 0.04 | 0.40 | 0.05 |
| 518 | 103.7 | 40.808 | 0.89 | 0.53 | 0.73 | 0.72 | 0.04 | 0.62 | 0.06 |
| 557 | 114.6 | 40.676 | 0.90 | 0.57 | 0.74 | 0.74 | 0.07 | 0.34 | 0.09 |
| 597 | 122.4 | 40.980 | 0.91 | 0.55 | 0.79 | 0.77 | 0.23 | 0.65 | 0.26 |
| 637 | 138.3 | 41.332 | 0.92 | 0.50 | 0.77 | 0.74 | 0.12 | 1.33 | 0.17 |
| 677 | 149.2 | 41.572 | 0.91 | 0.51 | 0.78 | 0.75 | 0.07 | 0.79 | 0.09 |
| 716 | 156.1 | 41.658 | 0.88 | 0.52 | 0.70 | 0.70 | 0.08 | 0.61 | 0.10 |
| 756 | 182.2 | 41.195 | 0.83 | 0.53 | 0.61 | 0.64 | 0.35 | 0.75 | 0.39 |
| 796 | 192.6 | 41.623 | 0.85 | 0.47 | 0.67 | 0.67 | 0.14 | 0.88 | 0.16 |
| 836 | 212.4 | 41.652 | 0.82 | 0.48 | 0.61 | 0.63 | 0.39 | 0.60 | 0.48 |
| 876 | 222.9 | 42.401 | 0.81 | 0.41 | 0.57 | 0.59 | 0.18 | 1.04 | 0.25 |
| 915 | 226.0 | 42.552 | 0.84 | 0.42 | 0.60 | 0.61 | 0.19 | 1.06 | 0.27 |
| 955 | 252.8 | 43.395 | 0.73 | 0.24 | 0.41 | 0.44 | 0.80 | 3.76 | 0.91 |
| 995 | 261.8 | 43.706 | 0.66 | 0.18 | 0.33 | 0.37 | 1.00 | 6.63 | 1.21 |
| 1035 | 287.6 | 43.543 | 0.52 | 0.14 | 0.11 | 0.19 | 0.92 | 6.65 | 1.71 |
| 1074 | 283.3 | 43.340 | 0.63 | 0.15 | 0.18 | 0.26 | 0.89 | 6.35 | 2.04 |
| 1114 | 306.4 | 44.065 | 0.65 | 0.07 | 0.15 | 0.24 | 1.61 | 5.26 | 3.23 |
| 1154 | 319.9 | 45.548 | 0.51 | 0.02 | 0.02 | 0.12 | 2.39 | 6.61 | 3.44 |
| 1194 | 347.5 | 44.822 | 0.43 | 0.04 | 0.01 | 0.10 | 1.33 | 5.90 | 2.86 |
| 1234 | 342.0 | 44.590 | 0.48 | 0.00 | 0.06 | 0.13 | 1.25 | 7.15 | 2.62 |
| 1273 | 391.6 | 46.023 | 0.35 | 0.04 | 0.00 | 0.08 | 2.66 | 7.96 | 4.36 |
| 1313 | 416.5 | 48.478 | 0.24 | 0.00 | 0.02 | 0.06 | 4.28 | 10.42 | 5.64 |
| 1353 | 438.2 | 49.477 | 0.17 | 0.03 | 0.03 | 0.05 | 2.99 | 13.37 | 6.73 |
| 1393 | 454.1 | 50.358 | 0.19 | 0.02 | 0.01 | 0.05 | 4.10 | 8.49 | 8.10 |
| 1433 | 484.0 | 49.673 | 0.10 | 0.00 | 0.02 | 0.03 | 8.70 | 13.55 | 11.30 |
| 1472 | 481.8 | 49.823 | 0.09 | 0.02 | -0.03 | 0.00 | 4.40 | 15.62 | 8.86 |

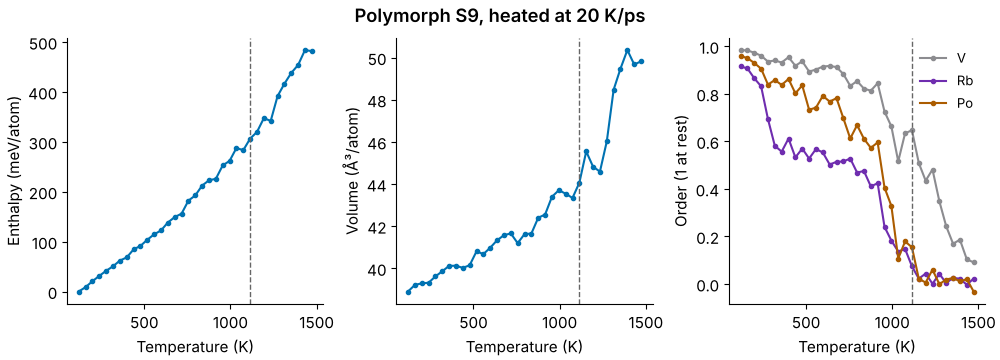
The enthalpy (from the first point), volume and each element's order as polymorph S9 is heated at 20 K/ps in the learned potential PET-MAD. The dashed line, at 1114 K, is where the order's mean over the atoms falls under 0.25 for good.

Heated at 20 K/ps, the crystal lost its order at about 1114 K, and all its atoms flowed from about 1273 K. A perfect crystal with no surface superheats at this rate, so it would melt below where it flowed.

Another run, with the order's mean over the atoms, and the least move among the elements:

| T (K) | Enthalpy (meV/atom) | V (Å³/atom) | Mean order | Move |
| --- | --- | --- | --- | --- |
| 120 | 0.0 | 38.554 | 0.95 | 0.00 |
| 160 | 9.8 | 38.683 | 0.91 | 0.06 |
| 199 | 17.6 | 39.109 | 0.90 | 0.05 |
| 239 | 31.2 | 39.218 | 0.91 | 0.05 |
| 279 | 42.7 | 39.282 | 0.88 | 0.04 |
| 319 | 53.0 | 39.902 | 0.85 | 0.04 |
| 358 | 64.1 | 40.456 | 0.82 | 0.02 |
| 398 | 74.0 | 40.375 | 0.83 | 0.17 |
| 438 | 84.1 | 40.082 | 0.82 | 0.09 |
| 478 | 87.8 | 41.170 | 0.79 | 0.03 |
| 518 | 106.0 | 41.178 | 0.77 | 0.07 |
| 557 | 113.3 | 40.818 | 0.76 | 0.11 |
| 597 | 133.8 | 41.533 | 0.72 | 0.16 |
| 637 | 138.6 | 41.838 | 0.67 | 0.32 |
| 677 | 150.7 | 41.076 | 0.68 | 0.16 |
| 716 | 164.4 | 40.749 | 0.50 | 0.88 |
| 756 | 179.7 | 40.876 | 0.47 | 0.51 |
| 796 | 195.1 | 41.600 | 0.57 | 0.35 |
| 836 | 199.0 | 41.710 | 0.57 | 0.67 |
| 876 | 203.5 | 42.273 | 0.59 | 0.32 |
| 915 | 230.8 | 43.422 | 0.52 | 0.53 |
| 955 | 261.4 | 43.504 | 0.31 | 1.94 |
| 995 | 272.9 | 43.328 | 0.19 | 2.69 |
| 1035 | 293.7 | 43.516 | 0.22 | 1.51 |
| 1074 | 295.5 | 43.806 | 0.25 | 1.17 |
| 1114 | 305.5 | 44.255 | 0.30 | 1.53 |
| 1154 | 325.6 | 45.337 | 0.26 | 0.95 |
| 1194 | 343.2 | 45.954 | 0.15 | 1.84 |
| 1234 | 368.0 | 46.514 | 0.10 | 3.81 |
| 1273 | 391.0 | 48.333 | 0.12 | 6.21 |
| 1313 | 415.1 | 47.496 | 0.04 | 4.50 |
| 1353 | 446.4 | 48.915 | 0.00 | 4.98 |
| 1393 | 451.5 | 49.469 | 0.00 | 7.32 |
| 1433 | 460.8 | 49.944 | 0.01 | 5.20 |
| 1472 | 469.1 | 51.675 | 0.01 | 6.10 |

Another run, with the order's mean over the atoms, and the least move among the elements:

| T (K) | Enthalpy (meV/atom) | V (Å³/atom) | Mean order | Move |
| --- | --- | --- | --- | --- |
| 120 | 0.0 | 38.560 | 0.95 | 0.00 |
| 160 | 11.3 | 38.616 | 0.93 | 0.05 |
| 199 | 19.9 | 38.793 | 0.91 | 0.06 |
| 239 | 32.4 | 39.286 | 0.86 | 0.21 |
| 279 | 39.8 | 39.404 | 0.90 | 0.02 |
| 319 | 50.7 | 39.662 | 0.83 | 0.19 |
| 358 | 63.8 | 39.968 | 0.81 | 0.09 |
| 398 | 78.1 | 39.948 | 0.82 | 0.16 |
| 438 | 86.2 | 39.782 | 0.78 | 0.27 |
| 478 | 97.1 | 39.892 | 0.77 | 0.14 |
| 518 | 102.0 | 40.239 | 0.74 | 0.31 |
| 557 | 118.7 | 40.577 | 0.71 | 0.09 |
| 597 | 127.5 | 40.599 | 0.61 | 0.33 |
| 637 | 133.0 | 40.930 | 0.67 | 0.21 |
| 677 | 146.2 | 41.516 | 0.62 | 0.17 |
| 716 | 179.2 | 42.792 | 0.49 | 0.68 |
| 756 | 179.5 | 42.502 | 0.61 | 0.60 |
| 796 | 191.0 | 42.284 | 0.59 | 1.49 |
| 836 | 199.5 | 42.039 | 0.48 | 1.05 |
| 876 | 202.7 | 41.958 | 0.53 | 0.51 |
| 915 | 231.5 | 41.574 | 0.45 | 0.56 |
| 955 | 230.0 | 42.356 | 0.47 | 0.16 |
| 995 | 253.9 | 43.446 | 0.36 | 0.44 |
| 1035 | 274.9 | 44.533 | 0.34 | 0.62 |
| 1074 | 306.7 | 44.783 | 0.31 | 1.01 |
| 1114 | 310.9 | 45.743 | 0.27 | 2.84 |
| 1154 | 332.0 | 46.267 | 0.24 | 3.47 |
| 1194 | 352.9 | 45.969 | 0.19 | 3.07 |
| 1234 | 380.2 | 46.064 | 0.21 | 2.12 |
| 1273 | 393.9 | 47.667 | 0.13 | 3.19 |
| 1313 | 414.9 | 49.269 | 0.08 | 4.77 |
| 1353 | 433.8 | 50.059 | 0.06 | 5.58 |
| 1393 | 463.9 | 49.089 | 0.03 | 6.70 |
| 1433 | 463.5 | 49.100 | 0.08 | 4.16 |
| 1472 | 453.8 | 49.674 | 0.03 | 5.83 |
| 1512 | 483.3 | 49.764 | 0.04 | 7.41 |

Read in the same way, the runs give:

| Run | Order lost (K) | Flows (K) |
| --- | --- | --- |
| 1 | 1114 | 1273 |
| 2 | 1194 | 1194 |
| 3 | 1154 | 1114 |

Over 3 independent heating runs the order was lost at 1154 ± 23 K. That error is the runs' scatter, and leaves out the potential's own. It is the standard error of the mean, or half the step between rows if that is larger.

### The crystal beside its own melt

A second copy of the box was melted, and cooled to 920 K. That melt and the crystal were each followed there for 4 ps at zero pressure. The enthalpy is from the crystal at rest. Errors are from five blocks, and are doubled, since blocks so short are correlated.

|  | Enthalpy (meV/atom) | V (Å³/atom) |
| --- | --- | --- |
| Crystal | 264.4 ± 12.6 | 43.221 ± 0.314 |
| Melt | 342.0 ± 7.5 | 46.477 ± 0.895 |

So the heat of melting at that temperature is 342.0 − 264.4 = 78 ± 15 meV per atom, and the volume changes by 46.477/43.221 − 1 = 8%. A melt that is thick at that temperature may not have had time to settle, which those errors leave out.

A surface takes away the barrier to melting, so such a melt was stacked on a slab of the crystal 37.2 Å thick, cut across the b axis where that leaves the least dipole. That gave 480 atoms, 58.5 Å long, with two interfaces of 366 Å². Copies settled for 2 ps at each temperature and then ran for 20 ps at zero pressure. Melting takes up heat and freezing gives it out, so the enthalpy shows which side grows. The table has it in meV per atom, from the mean of each run's first three values.

| Time (ps) | 740 K | 830 K | 920 K | 1010 K | 1100 K | 1190 K |
| --- | --- | --- | --- | --- | --- | --- |
| 0.5 | 0.0 | -1.4 | 8.5 | -0.3 | -5.2 | -0.3 |
| 1.5 | -0.8 | 0.2 | -2.0 | -0.4 | 4.2 | 1.4 |
| 2.5 | 0.8 | 1.2 | -6.5 | 0.8 | 1.0 | -1.1 |
| 3.5 | -3.9 | -2.8 | 0.3 | 0.1 | 13.3 | 14.1 |
| 4.5 | -0.9 | -2.8 | 1.7 | 2.7 | 9.4 | 16.0 |
| 5.5 | -1.2 | -7.5 | 7.7 | -4.2 | 16.4 | 12.7 |
| 6.5 | -4.6 | -10.0 | 5.0 | 5.5 | 16.6 | 12.7 |
| 7.5 | -6.7 | -8.9 | -1.9 | 13.6 | 28.5 | 19.6 |
| 8.5 | -4.1 | -14.8 | -3.7 | 15.4 | 28.4 | 23.5 |
| 9.5 | -4.1 | -12.6 | 2.9 | 14.5 | 22.5 | 19.8 |
| 10.5 | -2.9 | -11.3 | -4.0 | 19.5 | 18.5 | 28.3 |
| 11.5 | 2.5 | 0.3 | -3.2 | 18.6 | 15.4 | 31.2 |
| 12.5 | -0.6 | -0.3 | -11.9 | 13.4 | 25.1 | 25.3 |
| 13.5 | 2.4 | 8.8 | -12.2 | 14.5 | 24.6 | 21.9 |
| 14.5 | -2.6 | 8.2 | -10.1 | 12.6 | 27.7 | 28.7 |
| 15.5 | -4.7 | -3.2 | -7.8 | 18.4 | 26.8 | 33.2 |
| 16.5 | 0.7 | -4.8 | -8.7 | 16.6 | 26.5 | 32.4 |
| 17.5 | 1.3 | -3.3 | -10.3 | 16.0 | 29.4 | 23.9 |
| 18.5 | -5.8 | -8.7 | -7.4 | 15.2 | 27.9 | 21.5 |
| 19.5 | -3.3 | -10.8 | -17.3 | 13.5 | 24.4 | 16.8 |

The mean of the last three values, over the heat of melting of 78 meV per atom, is the run's rise, which is about the share of the box that melted between those times. It misses what melted sooner, so it can be small in a hot run whose slab has gone. Its error is from the scatter between successive values, taken 1.6 times since they are correlated. The table also gives the share of each element's atoms in the slab that ended within 1.5 Å of where they began, and the share of the melt's atoms within 0.7 Å of the crystal's lattice, carried on beyond its faces, at the start and at the end. A run melts if its rise is over 6% and over twice its error. If instead no element kept 30% of its places, its slab counts as gone, by melting while it settled, provided that a colder run melted. Otherwise it has only left its places, as sliding would do too. It grows if half the melt ends on the lattice, or if the enthalpy fell by 6% and the share on the lattice rose by 10 points, since a cold melt also gives out heat by relaxing.

| T (K) | Rise (%) | V kept (%) | Rb kept (%) | Po kept (%) | Melt on the lattice (%) | Verdict |
| --- | --- | --- | --- | --- | --- | --- |
| 740 | -3 ± 4 | 88 | 50 | 83 | 2 to 3 | steady |
| 830 | -10 ± 6 | 44 | 23 | 42 | 2 to 0 | steady |
| 920 | -15 ± 6 | 69 | 12 | 45 | 1 to 2 | steady |
| 1010 | 19 ± 5 | 12 | 3 | 6 | 2 to 2 | melts |
| 1100 | 35 ± 7 | 9 | 6 | 4 | 1 to 0 | melts |
| 1190 | 27 ± 7 | 14 | 0 | 5 | 0 to 1 | melts |

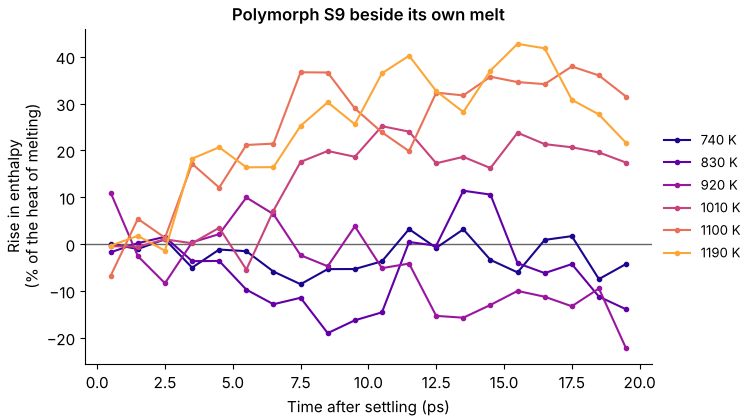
The enthalpy of a box of polymorph S9 and its melt against time, at 6 temperatures, from each run's start and as a share of the heat of melting. A rising line is melting, and a falling one is growth or a relaxing melt. A level line is a slab that neither melts nor grows, or one that has already gone.

Beside its own melt it melted from 1010 K, and at 920 K did not clearly melt in 20 ps. It was never seen to grow, so the melting point may be well below 1010 K, and below runs in which the slab stood. A complex crystal grows far more slowly than it melts, and a slab this thin can melt a little below the bulk. This is melting to a liquid of the same composition, and a real sample may first split into other compounds, which takes longer than any of these runs.

### Runs at fixed temperatures

Independent runs began from the crystal at rest. Each settled for 5 ps and was measured for 10 ps at zero pressure, and then ran for 10 ps in its mean cell with a weak thermostat, so that the vibrations are undisturbed. The temperatures were chosen from the runs above. The enthalpy is measured from the crystal at rest, and errors are from five blocks, taken 1.5 times since blocks so short are correlated.

| T set (K) | T found (K) | Enthalpy (meV/atom) | V (Å³/atom) | a (Å) | b (Å) | c (Å) | α (°) | β (°) | γ (°) |
| --- | --- | --- | --- | --- | --- | --- | --- | --- | --- |
| 300 | 298 | 79.2 ± 2.1 | 40.003 ± 0.128 | 8.061 ± 0.032 | 10.437 ± 0.073 | 11.285 ± 0.020 | 98.42 ± 0.29 | 110.13 ± 0.74 | 109.85 ± 0.23 |
| 450 | 457 | 121.4 ± 2.7 | 40.189 ± 0.161 | 8.110 ± 0.010 | 10.413 ± 0.027 | 11.279 ± 0.041 | 98.69 ± 0.54 | 108.40 ± 0.73 | 111.20 ± 0.32 |
| 600 | 585 | 160.7 ± 3.6 | 41.709 ± 0.305 | 8.381 ± 0.024 | 10.598 ± 0.129 | 11.077 ± 0.117 | 98.42 ± 0.42 | 110.30 ± 0.22 | 108.99 ± 0.48 |
| 775 | 762 | 214.7 ± 6.7 | 42.200 ± 0.173 | 8.244 ± 0.045 | 10.521 ± 0.045 | 11.677 ± 0.029 | 98.14 ± 0.22 | 109.38 ± 0.19 | 111.98 ± 0.11 |
| 925 | 901 | 266.9 ± 5.9 | 42.893 ± 0.137 | 8.366 ± 0.017 | 10.493 ± 0.026 | 11.520 ± 0.037 | 97.63 ± 0.30 | 108.92 ± 0.43 | 110.85 ± 0.28 |

A run that is still changing shows a drift. These are successive tenths of each measured stretch, as the enthalpy in meV per atom and V in Å³ per atom.

| Tenth | 300 K | 450 K | 600 K | 775 K | 925 K |
| --- | --- | --- | --- | --- | --- |
| 1 | 78.1, 39.776 | 116.9, 40.074 | 155.5, 40.748 | 209.1, 42.481 | 262.1, 43.157 |
| 2 | 77.1, 39.779 | 119.6, 40.054 | 154.2, 41.249 | 209.0, 42.792 | 258.5, 42.848 |
| 3 | 79.7, 39.914 | 123.3, 40.023 | 152.2, 41.438 | 206.6, 42.478 | 279.1, 42.950 |
| 4 | 80.0, 39.911 | 123.7, 40.555 | 162.9, 41.698 | 202.9, 41.934 | 271.3, 42.712 |
| 5 | 75.2, 39.810 | 123.1, 40.861 | 163.2, 42.210 | 205.4, 41.551 | 256.0, 42.753 |
| 6 | 76.3, 40.021 | 116.2, 39.786 | 154.4, 42.086 | 213.5, 42.520 | 258.3, 42.442 |
| 7 | 83.3, 39.954 | 113.8, 39.951 | 160.6, 42.274 | 211.4, 42.223 | 269.4, 42.440 |
| 8 | 84.9, 40.337 | 120.4, 39.740 | 167.4, 41.942 | 228.1, 42.110 | 285.8, 43.113 |
| 9 | 81.0, 40.518 | 128.2, 40.228 | 165.8, 41.635 | 226.0, 42.061 | 271.9, 43.725 |
| 10 | 76.6, 40.013 | 127.0, 40.529 | 168.9, 41.775 | 230.0, 41.911 | 256.6, 42.880 |

Straight lines were put through the runs at 300 and 450 K. They take the two coldest runs, and further ones for as long as the framework stands, no element diffuses and the relaxed frame stays within 3 meV per atom of the coldest's (below). A line's slope is Σ (T − T̄) y / Σ (T − T̄)², where T is the temperature found and Σ (T − T̄)² = 12640 K². With y = ln V, the volume's expansion is 0.369/12640 = 29 ± 32 × 10⁻⁶/K. The same for a, b and c gives 39 ± 26, -14 ± 47 and -3 ± 26 × 10⁻⁶/K. With y the enthalpy in meV, the heat capacity is 3355/12640 = 0.2654 meV/K per atom, or 3.08 ± 0.25 k. The errors are from the blocks' errors, or from the points' scatter about the line where that is larger. These are means over that range with classical nuclei, and a classical harmonic crystal has exactly 3 k.

### Whether it survives

The last frame of each run was relaxed at 0 K, cell and all. A crystal that only vibrated returns to its starting energy, one that gathered defects ends above it, and an end below it is a lower structure or distortion that this box can hold. The framework counts as standing if the order's mean over the atoms is over 0.2 and some element's is over 0.3.

| T (K) | V order | Rb order | Po order | Mean order | Relaxed energy (meV/atom) | Relaxed V (Å³/atom) | Atoms off their sites |
| --- | --- | --- | --- | --- | --- | --- | --- |
| 300 | 0.90 | 0.65 | 0.75 | 0.76 | -2.8 | 39.033 | 14 V, 8 Rb, 31 Po |
| 450 | 0.92 | 0.66 | 0.79 | 0.79 | -0.7 | 38.916 | 6 Rb |
| 600 | 0.84 | 0.49 | 0.56 | 0.60 | 3.9 | 39.225 | 6 V, 14 Rb, 42 Po |
| 775 | 0.84 | 0.47 | 0.62 | 0.63 | -0.1 | 39.288 | 13 Rb |
| 925 | 0.70 | 0.29 | 0.36 | 0.41 | 13.3 | 39.930 | 21 V, 26 Rb, 68 Po |

The framework stood for 25 ps at 300, 450, 600, 775 and 925 K. That from 300 K ended 2.8 meV per atom below the starting structure, with 53 atoms more than 0.7 Å from any starting site of their element, and 450 K gave a lower state too. That from 925 K ended 13.3 meV per atom above the starting structure, with 115 atoms more than 0.7 Å from any starting site of their element, and 600 K gave a higher state too. That from 775 K ended level with the starting structure, with 13 atoms more than 0.7 Å from any starting site of their element. At 925 K a fifth or more of every element ended over 2 Å from its start, as when a layer or chain slides or a part of the box changes its form. Most Rb atoms were at some time over 1 Å from their first site at 600 and 775 K, though no D was resolved. Wide swings, groups that turn or tilt, and a few hops can each do that. Most Po atoms were at some time over 1 Å from their first site at 600 K, though no D was resolved. Wide swings, groups that turn or tilt, and a few hops can each do that. No element's own diffusion was resolved while the framework stood.

### Thermal motion

The atoms' paths were followed over the last 20 ps of each run.

The mean squared displacement of V, in Å²:

| Time (ps) | 300 K | 450 K | 600 K | 775 K | 925 K |
| --- | --- | --- | --- | --- | --- |
| 0.05 | 0.028 | 0.046 | 0.061 | 0.078 | 0.094 |
| 0.10 | 0.052 | 0.088 | 0.119 | 0.161 | 0.193 |
| 0.15 | 0.047 | 0.083 | 0.116 | 0.171 | 0.212 |
| 0.20 | 0.065 | 0.109 | 0.149 | 0.217 | 0.269 |
| 0.31 | 0.083 | 0.144 | 0.195 | 0.296 | 0.376 |
| 0.51 | 0.116 | 0.198 | 0.256 | 0.402 | 0.509 |
| 0.82 | 0.154 | 0.269 | 0.339 | 0.547 | 0.691 |
| 1.27 | 0.179 | 0.313 | 0.406 | 0.659 | 0.872 |
| 1.99 | 0.185 | 0.316 | 0.421 | 0.676 | 1.006 |
| 3.01 | 0.214 | 0.334 | 0.481 | 0.770 | 1.069 |
| 3.98 | 0.235 | 0.331 | 0.574 | 0.880 | 1.274 |
| 5.00 | 0.215 | 0.338 | 0.670 | 0.940 | 1.515 |
| 6.02 | 0.240 | 0.356 | 0.711 | 0.864 | 1.587 |
| 6.99 | 0.228 | 0.398 | 0.851 | 0.785 | 1.783 |
| 8.01 | 0.227 | 0.412 | 0.966 | 0.703 | 2.047 |

The mean squared displacement of Rb, in Å²:

| Time (ps) | 300 K | 450 K | 600 K | 775 K | 925 K |
| --- | --- | --- | --- | --- | --- |
| 0.05 | 0.024 | 0.035 | 0.045 | 0.060 | 0.070 |
| 0.10 | 0.085 | 0.127 | 0.163 | 0.216 | 0.251 |
| 0.15 | 0.167 | 0.249 | 0.320 | 0.428 | 0.495 |
| 0.20 | 0.250 | 0.372 | 0.483 | 0.651 | 0.751 |
| 0.31 | 0.368 | 0.556 | 0.737 | 1.014 | 1.177 |
| 0.51 | 0.458 | 0.739 | 0.990 | 1.402 | 1.685 |
| 0.82 | 0.555 | 0.919 | 1.178 | 1.757 | 2.144 |
| 1.27 | 0.682 | 1.124 | 1.452 | 2.172 | 2.677 |
| 1.99 | 0.739 | 1.208 | 1.666 | 2.318 | 3.332 |
| 3.01 | 0.809 | 1.377 | 1.842 | 2.624 | 3.925 |
| 3.98 | 0.943 | 1.511 | 2.115 | 2.925 | 4.568 |
| 5.00 | 0.938 | 1.643 | 2.405 | 3.061 | 5.185 |
| 6.02 | 1.062 | 1.714 | 2.547 | 3.123 | 5.933 |
| 6.99 | 1.071 | 1.784 | 2.686 | 3.283 | 6.645 |
| 8.01 | 1.033 | 1.764 | 2.668 | 3.187 | 7.130 |

The mean squared displacement of Po, in Å²:

| Time (ps) | 300 K | 450 K | 600 K | 775 K | 925 K |
| --- | --- | --- | --- | --- | --- |
| 0.05 | 0.010 | 0.015 | 0.020 | 0.025 | 0.030 |
| 0.10 | 0.034 | 0.053 | 0.066 | 0.086 | 0.102 |
| 0.15 | 0.065 | 0.100 | 0.125 | 0.165 | 0.195 |
| 0.20 | 0.094 | 0.146 | 0.182 | 0.244 | 0.290 |
| 0.31 | 0.134 | 0.210 | 0.264 | 0.367 | 0.448 |
| 0.51 | 0.170 | 0.276 | 0.345 | 0.510 | 0.667 |
| 0.82 | 0.202 | 0.341 | 0.424 | 0.669 | 0.929 |
| 1.27 | 0.235 | 0.398 | 0.521 | 0.805 | 1.183 |
| 1.99 | 0.239 | 0.382 | 0.547 | 0.809 | 1.352 |
| 3.01 | 0.258 | 0.409 | 0.607 | 0.940 | 1.487 |
| 3.98 | 0.293 | 0.399 | 0.733 | 1.049 | 1.695 |
| 5.00 | 0.266 | 0.395 | 0.840 | 1.101 | 1.986 |
| 6.02 | 0.296 | 0.428 | 0.895 | 1.073 | 2.191 |
| 6.99 | 0.283 | 0.481 | 1.048 | 0.987 | 2.387 |
| 8.01 | 0.279 | 0.488 | 1.188 | 0.873 | 2.744 |

U is the variance of an atom's position along one direction, for the atoms that kept to one site, with their mean position over each picosecond within 1 Å of it, and B = 8π²U is the thermal factor that diffraction would measure. Their errors are from the scatter among copies of one site, and from how far the run was off its temperature, and are doubled, since the copies don't move independently. The counts and the furthest move compare an atom's mean position in the last picosecond with that in the first, so they leave out vibration and fast turning. D is a sixth of the slope of the mean squared displacement, between a tenth and four tenths of the run. It is resolved if it's over three times its error, from resampling the atoms, and ten atoms went beyond 2 Å, or if it's over twice its error and five went beyond 6 Å. The element then diffuses if two went beyond 6 Å, and otherwise D is an upper limit. Short of that, it changes place if any atom went beyond 2 Å, and strays if over a quarter of its atoms didn't keep to one site. Otherwise it vibrates, off its site if half its atoms ended over 0.5 Å from any. The box counts as shifted if a fifth of every element went beyond 2 Å, or lay off its sites once relaxed (half, if that changed the energy by over 1.5 meV per atom). U and B are then upper limits, and only an element that went half as far again as any other gets a D.

| T (K) | Element | Atoms | Kept one site | Median from a site (Å) | U (Å²) | B (Å²) | Over 2 Å | Over 6 Å | Furthest (Å) | D (cm²/s) | Verdict |
| --- | --- | --- | --- | --- | --- | --- | --- | --- | --- | --- | --- |
| 300 | V | 32 | 32 | 0.46 | 0.0436 ± 0.0038 | 3.44 ± 0.30 | 0 | 0 | 1.1 | not resolved | vibrates |
| 300 | Rb | 32 | 20 | 0.46 | 0.0739 ± 0.0062 | 5.83 ± 0.49 | 2 | 0 | 2.6 | not resolved | changes place |
| 300 | Po | 96 | 96 | 0.46 | 0.0524 ± 0.0025 | 4.14 ± 0.20 | 0 | 0 | 1.3 | not resolved | vibrates |
| 450 | V | 32 | 32 | 0.27 | 0.0601 ± 0.0052 | 4.74 ± 0.41 | 0 | 0 | 0.6 | not resolved | vibrates |
| 450 | Rb | 32 | 17 | 0.39 | 0.0999 ± 0.0064 | 7.89 ± 0.50 | 2 | 0 | 3.1 | not resolved | changes place |
| 450 | Po | 96 | 96 | 0.32 | 0.0721 ± 0.0039 | 5.69 ± 0.31 | 0 | 0 | 1.1 | not resolved | vibrates |
| 600 | V | 32 | 17 | 0.58 | 0.1110 ± 0.0112 | 8.76 ± 0.89 | 1 | 0 | 2.0 | not resolved | changes place |
| 600 | Rb | 32 | 5 | 0.87 | 0.1628 ± 0.0299 | 12.86 ± 2.36 | 5 | 0 | 3.4 | not resolved | changes place |
| 600 | Po | 96 | 28 | 0.67 | 0.1197 ± 0.0096 | 9.45 ± 0.76 | 1 | 0 | 2.0 | not resolved | changes place |
| 775 | V | 32 | 27 | 0.37 | 0.1188 ± 0.0091 | 9.38 ± 0.72 | 0 | 0 | 1.0 | not resolved | vibrates |
| 775 | Rb | 32 | 5 | 0.54 | 0.1969 ± 0.0385 | 15.55 ± 3.04 | 7 | 0 | 3.8 | not resolved | changes place |
| 775 | Po | 96 | 61 | 0.40 | 0.1370 ± 0.0070 | 10.81 ± 0.55 | 0 | 0 | 1.5 | not resolved | strays |
| 925 | V | 32 | 7 | 0.69 | at most 0.1283 | at most 10.13 | 9 | 0 | 3.7 | not given | box shifted |
| 925 | Rb | 32 | 0 | 1.10 | none | none | 13 | 1 | 7.5 | not given | box shifted |
| 925 | Po | 96 | 12 | 0.84 | at most 0.1526 | at most 12.05 | 33 | 0 | 4.0 | not given | box shifted |

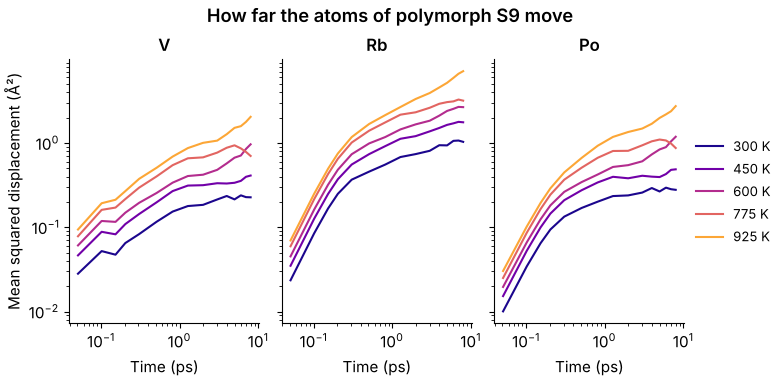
Each element's mean squared displacement against time in polymorph S9, with no defects put in. A level line is bounded motion, such as vibration or a group's turning, and one that keeps rising is hopping, diffusion or the sliding of layers or chains.

### Radial distributions

g(r) is the density of one element's atoms at a distance r from another's, over their mean density. It was gathered in the mean cell in steps of 0.05 Å, and is printed in steps of 0.1 Å from the first that isn't empty.

At 300 K:

| r (Å) | V–V | V–Rb | V–Po | Rb–Rb | Rb–Po | Po–Po |
| --- | --- | --- | --- | --- | --- | --- |
| 2.35 | 0.49 | 0 | 0 | 0 | 0 | 0 |
| 2.45 | 2.51 | 0 | 0 | 0 | 0 | 0 |
| 2.55 | 7.32 | 0 | 0.35 | 0 | 0 | 0 |
| 2.65 | 7.54 | 0 | 4.88 | 0 | 0 | 0 |
| 2.75 | 3.65 | 0 | 13.52 | 0 | 0 | 0 |
| 2.85 | 1.42 | 0 | 12.06 | 0 | 0 | 0 |
| 2.95 | 0.14 | 0 | 6.26 | 0 | 0 | 0.04 |
| 3.05 | 0.04 | 0 | 2.27 | 0 | 0 | 0.59 |
| 3.15 | 0.28 | 0 | 0.48 | 0 | 0 | 2.03 |
| 3.25 | 0.97 | 0 | 0.10 | 0 | 0.01 | 3.19 |
| 3.35 | 3.25 | 0 | 0.02 | 0 | 0.14 | 2.51 |
| 3.45 | 5.55 | 0 | 0 | 0 | 0.62 | 1.14 |
| 3.55 | 2.43 | 0 | 0 | 0 | 1.48 | 0.34 |
| 3.65 | 0.90 | 0 | 0 | 0.03 | 2.70 | 0.06 |
| 3.75 | 0.06 | 0 | 0 | 0.03 | 3.66 | 0.25 |
| 3.85 | 0 | 0 | 0 | 0.08 | 4.20 | 0.65 |
| 3.95 | 0 | 0.01 | 0 | 0.05 | 3.75 | 1.31 |
| 4.05 | 0 | 0.04 | 0 | 0.29 | 3.04 | 1.77 |
| 4.15 | 0 | 0.18 | 0 | 0.53 | 2.42 | 1.88 |
| 4.25 | 0 | 0.33 | 0 | 0.77 | 1.90 | 1.74 |
| 4.35 | 0 | 0.80 | 0 | 1.01 | 1.43 | 1.68 |
| 4.45 | 0 | 1.56 | 0.01 | 1.33 | 1.18 | 1.60 |
| 4.55 | 0 | 2.37 | 0.05 | 1.54 | 0.77 | 1.48 |
| 4.65 | 0 | 3.14 | 0.41 | 1.29 | 0.79 | 1.17 |
| 4.75 | 0 | 3.32 | 0.93 | 1.27 | 0.66 | 0.95 |
| 4.85 | 0 | 3.22 | 1.58 | 1.42 | 0.60 | 0.66 |
| 4.95 | 0 | 3.22 | 1.70 | 0.97 | 0.50 | 0.56 |
| 5.05 | 0 | 2.44 | 1.44 | 1.03 | 0.55 | 0.49 |
| 5.15 | 0 | 1.58 | 1.32 | 1.18 | 0.64 | 0.50 |
| 5.25 | 0 | 1.31 | 1.37 | 0.99 | 0.65 | 0.63 |
| 5.35 | 0 | 1.04 | 1.51 | 1.08 | 0.69 | 1.03 |
| 5.45 | 0 | 0.88 | 1.23 | 0.91 | 0.74 | 1.36 |
| 5.55 | 0 | 0.92 | 0.73 | 0.93 | 0.81 | 1.32 |
| 5.65 | 0.02 | 0.65 | 0.44 | 0.92 | 0.80 | 0.86 |
| 5.75 | 0.26 | 1.00 | 0.32 | 1.04 | 0.89 | 0.51 |
| 5.85 | 0.72 | 1.33 | 0.30 | 0.95 | 0.92 | 0.45 |
| 5.95 | 1.79 | 1.77 | 0.26 | 0.79 | 0.89 | 0.40 |

At 450 K:

| r (Å) | V–V | V–Rb | V–Po | Rb–Rb | Rb–Po | Po–Po |
| --- | --- | --- | --- | --- | --- | --- |
| 2.25 | 0.39 | 0 | 0 | 0 | 0 | 0 |
| 2.35 | 1.36 | 0 | 0 | 0 | 0 | 0 |
| 2.45 | 3.98 | 0 | 0.02 | 0 | 0 | 0 |
| 2.55 | 4.96 | 0 | 0.96 | 0 | 0 | 0 |
| 2.65 | 6.04 | 0 | 5.50 | 0 | 0 | 0 |
| 2.75 | 4.31 | 0 | 11.45 | 0 | 0 | 0 |
| 2.85 | 1.38 | 0 | 10.94 | 0 | 0 | 0.02 |
| 2.95 | 0.51 | 0 | 6.38 | 0 | 0 | 0.18 |
| 3.05 | 0.39 | 0 | 2.96 | 0 | 0 | 0.95 |
| 3.15 | 0.44 | 0 | 1.05 | 0 | 0.01 | 2.09 |
| 3.25 | 1.70 | 0 | 0.33 | 0 | 0.07 | 2.50 |
| 3.35 | 3.02 | 0 | 0.12 | 0 | 0.28 | 1.98 |
| 3.45 | 3.61 | 0 | 0.06 | 0.03 | 1.02 | 1.29 |
| 3.55 | 2.83 | 0 | 0.01 | 0 | 1.89 | 0.60 |
| 3.65 | 1.14 | 0.01 | 0.02 | 0.03 | 3.14 | 0.37 |
| 3.75 | 0.55 | 0 | 0 | 0.20 | 3.24 | 0.38 |
| 3.85 | 0.14 | 0 | 0 | 0.08 | 3.40 | 0.71 |
| 3.95 | 0 | 0.04 | 0 | 0.36 | 3.18 | 1.18 |
| 4.05 | 0.02 | 0.16 | 0 | 0.56 | 2.78 | 1.57 |
| 4.15 | 0 | 0.37 | 0 | 0.74 | 2.47 | 1.80 |
| 4.25 | 0 | 0.63 | 0 | 0.78 | 1.91 | 1.73 |
| 4.35 | 0 | 0.97 | 0 | 0.91 | 1.54 | 1.70 |
| 4.45 | 0 | 1.74 | 0.04 | 1.21 | 1.10 | 1.56 |
| 4.55 | 0 | 2.42 | 0.18 | 1.22 | 1.07 | 1.44 |
| 4.65 | 0 | 2.76 | 0.52 | 1.33 | 0.84 | 1.21 |
| 4.75 | 0 | 2.67 | 0.98 | 0.88 | 0.77 | 0.92 |
| 4.85 | 0 | 3.01 | 1.42 | 0.94 | 0.70 | 0.76 |
| 4.95 | 0 | 2.62 | 1.58 | 1.11 | 0.62 | 0.59 |
| 5.05 | 0 | 2.06 | 1.36 | 1.13 | 0.61 | 0.51 |
| 5.15 | 0 | 1.98 | 1.31 | 1.03 | 0.61 | 0.56 |
| 5.25 | 0 | 1.47 | 1.45 | 0.97 | 0.64 | 0.71 |
| 5.35 | 0 | 1.34 | 1.25 | 0.98 | 0.68 | 1.00 |
| 5.45 | 0 | 1.11 | 1.18 | 0.94 | 0.66 | 1.17 |
| 5.55 | 0.06 | 0.91 | 0.81 | 1.16 | 0.79 | 1.14 |
| 5.65 | 0.08 | 0.94 | 0.52 | 1.00 | 0.80 | 0.93 |
| 5.75 | 0.56 | 1.29 | 0.38 | 1.10 | 0.85 | 0.64 |
| 5.85 | 1.21 | 1.47 | 0.31 | 0.86 | 0.86 | 0.51 |
| 5.95 | 1.61 | 1.51 | 0.30 | 0.90 | 0.93 | 0.49 |

At 600 K:

| r (Å) | V–V | V–Rb | V–Po | Rb–Rb | Rb–Po | Po–Po |
| --- | --- | --- | --- | --- | --- | --- |
| 2.25 | 0.16 | 0 | 0 | 0 | 0 | 0 |
| 2.35 | 1.05 | 0 | 0 | 0 | 0 | 0 |
| 2.45 | 2.68 | 0 | 0.10 | 0 | 0 | 0 |
| 2.55 | 4.89 | 0 | 1.60 | 0 | 0 | 0 |
| 2.65 | 5.89 | 0 | 6.60 | 0 | 0 | 0 |
| 2.75 | 3.36 | 0 | 11.35 | 0 | 0 | 0 |
| 2.85 | 2.66 | 0 | 9.64 | 0 | 0 | 0.03 |
| 2.95 | 1.48 | 0 | 6.29 | 0 | 0 | 0.15 |
| 3.05 | 0.98 | 0 | 3.14 | 0 | 0 | 0.93 |
| 3.15 | 1.01 | 0 | 1.55 | 0 | 0.01 | 1.88 |
| 3.25 | 2.63 | 0 | 0.58 | 0 | 0.12 | 2.32 |
| 3.35 | 2.81 | 0 | 0.24 | 0 | 0.40 | 2.22 |
| 3.45 | 3.17 | 0 | 0.11 | 0 | 1.18 | 1.35 |
| 3.55 | 2.34 | 0 | 0.04 | 0.03 | 1.87 | 0.68 |
| 3.65 | 1.28 | 0 | 0.01 | 0 | 2.64 | 0.47 |
| 3.75 | 0.71 | 0 | 0.01 | 0.18 | 2.96 | 0.49 |
| 3.85 | 0.17 | 0 | 0.01 | 0.09 | 3.19 | 0.91 |
| 3.95 | 0.05 | 0.07 | 0 | 0.29 | 2.98 | 1.22 |
| 4.05 | 0 | 0.28 | 0 | 0.28 | 2.71 | 1.48 |
| 4.15 | 0 | 0.38 | 0 | 0.60 | 2.23 | 1.65 |
| 4.25 | 0 | 0.75 | 0.02 | 0.55 | 1.96 | 1.69 |
| 4.35 | 0 | 0.99 | 0.03 | 0.75 | 1.54 | 1.59 |
| 4.45 | 0 | 1.52 | 0.07 | 0.96 | 1.35 | 1.55 |
| 4.55 | 0 | 1.86 | 0.21 | 0.74 | 1.20 | 1.35 |
| 4.65 | 0 | 2.29 | 0.47 | 1.19 | 0.97 | 1.10 |
| 4.75 | 0 | 2.42 | 0.87 | 1.14 | 0.98 | 0.86 |
| 4.85 | 0 | 2.71 | 1.23 | 1.36 | 0.83 | 0.73 |
| 4.95 | 0 | 2.05 | 1.41 | 1.02 | 0.69 | 0.65 |
| 5.05 | 0 | 2.13 | 1.58 | 1.01 | 0.72 | 0.54 |
| 5.15 | 0 | 1.91 | 1.42 | 1.13 | 0.74 | 0.66 |
| 5.25 | 0 | 1.74 | 1.46 | 1.25 | 0.61 | 0.74 |
| 5.35 | 0 | 1.73 | 1.31 | 0.90 | 0.72 | 1.02 |
| 5.45 | 0.06 | 1.22 | 1.13 | 1.10 | 0.74 | 1.09 |
| 5.55 | 0.11 | 1.26 | 0.73 | 1.01 | 0.77 | 1.07 |
| 5.65 | 0.23 | 1.25 | 0.48 | 1.07 | 0.76 | 0.97 |
| 5.75 | 0.38 | 1.30 | 0.36 | 1.09 | 0.83 | 0.73 |
| 5.85 | 0.85 | 1.47 | 0.25 | 1.19 | 0.79 | 0.64 |
| 5.95 | 1.57 | 1.68 | 0.24 | 0.97 | 0.83 | 0.58 |

At 775 K:

| r (Å) | V–V | V–Rb | V–Po | Rb–Rb | Rb–Po | Po–Po |
| --- | --- | --- | --- | --- | --- | --- |
| 1.95 | 0.11 | 0 | 0 | 0 | 0 | 0 |
| 2.05 | 0 | 0 | 0 | 0 | 0 | 0 |
| 2.15 | 0.09 | 0 | 0 | 0 | 0 | 0 |
| 2.25 | 0.33 | 0 | 0 | 0 | 0 | 0 |
| 2.35 | 0.98 | 0 | 0.01 | 0 | 0 | 0 |
| 2.45 | 1.74 | 0 | 0.28 | 0 | 0 | 0 |
| 2.55 | 3.23 | 0 | 2.36 | 0 | 0 | 0 |
| 2.65 | 4.12 | 0 | 7.49 | 0 | 0 | 0 |
| 2.75 | 3.38 | 0 | 9.93 | 0 | 0 | 0.01 |
| 2.85 | 3.15 | 0 | 8.94 | 0 | 0 | 0.09 |
| 2.95 | 3.14 | 0 | 6.09 | 0 | 0 | 0.28 |
| 3.05 | 1.31 | 0 | 3.53 | 0 | 0.01 | 0.92 |
| 3.15 | 2.66 | 0 | 1.47 | 0.04 | 0.04 | 1.64 |
| 3.25 | 2.62 | 0 | 0.70 | 0 | 0.18 | 2.00 |
| 3.35 | 2.80 | 0 | 0.44 | 0 | 0.57 | 1.78 |
| 3.45 | 2.71 | 0 | 0.19 | 0.03 | 1.16 | 1.40 |
| 3.55 | 1.74 | 0.03 | 0.11 | 0.10 | 1.75 | 1.00 |
| 3.65 | 1.10 | 0.03 | 0.05 | 0.03 | 2.58 | 0.88 |
| 3.75 | 0.69 | 0.04 | 0.02 | 0.15 | 3.15 | 0.81 |
| 3.85 | 0.63 | 0.10 | 0.03 | 0.28 | 2.69 | 0.95 |
| 3.95 | 0.11 | 0.12 | 0.01 | 0.45 | 2.61 | 1.31 |
| 4.05 | 0.05 | 0.17 | 0.01 | 0.41 | 2.58 | 1.51 |
| 4.15 | 0 | 0.45 | 0 | 0.66 | 2.24 | 1.60 |
| 4.25 | 0.05 | 0.75 | 0.01 | 0.60 | 1.96 | 1.61 |
| 4.35 | 0 | 0.90 | 0.03 | 1.06 | 1.59 | 1.52 |
| 4.45 | 0 | 1.57 | 0.10 | 1.08 | 1.56 | 1.48 |
| 4.55 | 0 | 1.76 | 0.25 | 0.83 | 1.32 | 1.14 |
| 4.65 | 0 | 1.86 | 0.41 | 0.72 | 1.02 | 1.11 |
| 4.75 | 0 | 2.36 | 0.77 | 0.87 | 0.97 | 0.89 |
| 4.85 | 0 | 2.23 | 1.03 | 0.89 | 0.84 | 0.75 |
| 4.95 | 0 | 2.31 | 1.30 | 0.94 | 0.78 | 0.70 |
| 5.05 | 0 | 2.11 | 1.55 | 1.09 | 0.68 | 0.63 |
| 5.15 | 0 | 1.86 | 1.49 | 1.14 | 0.69 | 0.72 |
| 5.25 | 0 | 1.64 | 1.30 | 1.19 | 0.67 | 0.86 |
| 5.35 | 0 | 1.68 | 1.35 | 1.06 | 0.77 | 0.96 |
| 5.45 | 0.06 | 1.65 | 1.08 | 0.93 | 0.66 | 1.04 |
| 5.55 | 0.15 | 1.44 | 0.91 | 1.05 | 0.80 | 1.00 |
| 5.65 | 0.29 | 1.23 | 0.70 | 1.15 | 0.72 | 0.92 |
| 5.75 | 0.48 | 1.47 | 0.51 | 1.13 | 0.78 | 0.80 |
| 5.85 | 0.89 | 1.50 | 0.43 | 0.90 | 0.81 | 0.65 |
| 5.95 | 0.92 | 1.76 | 0.31 | 1.14 | 0.82 | 0.62 |

At 925 K:

| r (Å) | V–V | V–Rb | V–Po | Rb–Rb | Rb–Po | Po–Po |
| --- | --- | --- | --- | --- | --- | --- |
| 2.15 | 0.09 | 0 | 0 | 0 | 0 | 0 |
| 2.25 | 0.42 | 0 | 0 | 0 | 0 | 0 |
| 2.35 | 0.85 | 0 | 0.05 | 0 | 0 | 0 |
| 2.45 | 1.43 | 0 | 0.68 | 0 | 0 | 0 |
| 2.55 | 3.22 | 0 | 3.84 | 0 | 0 | 0 |
| 2.65 | 2.97 | 0 | 7.50 | 0 | 0 | 0 |
| 2.75 | 3.33 | 0 | 9.55 | 0 | 0 | 0.01 |
| 2.85 | 3.32 | 0 | 8.06 | 0 | 0 | 0.06 |
| 2.95 | 2.93 | 0 | 5.31 | 0 | 0 | 0.38 |
| 3.05 | 2.29 | 0 | 3.25 | 0 | 0.01 | 0.83 |
| 3.15 | 2.70 | 0 | 1.66 | 0 | 0.08 | 1.30 |
| 3.25 | 2.62 | 0 | 0.82 | 0 | 0.32 | 1.37 |
| 3.35 | 2.37 | 0 | 0.44 | 0.04 | 0.68 | 1.40 |
| 3.45 | 2.43 | 0 | 0.24 | 0.04 | 1.27 | 1.41 |
| 3.55 | 1.12 | 0 | 0.16 | 0.03 | 1.95 | 1.21 |
| 3.65 | 1.38 | 0.03 | 0.06 | 0.16 | 2.45 | 1.02 |
| 3.75 | 0.91 | 0.04 | 0.07 | 0.12 | 2.70 | 1.10 |
| 3.85 | 0.52 | 0.14 | 0.06 | 0.20 | 2.80 | 1.43 |
| 3.95 | 0.57 | 0.16 | 0.02 | 0.36 | 2.77 | 1.58 |
| 4.05 | 0.13 | 0.34 | 0.05 | 0.23 | 2.55 | 1.73 |
| 4.15 | 0.35 | 0.36 | 0.05 | 0.47 | 2.16 | 1.61 |
| 4.25 | 0.14 | 0.78 | 0.06 | 0.95 | 1.85 | 1.60 |
| 4.35 | 0.02 | 1.24 | 0.10 | 0.72 | 1.70 | 1.49 |
| 4.45 | 0.07 | 1.53 | 0.15 | 0.60 | 1.46 | 1.25 |
| 4.55 | 0 | 1.51 | 0.31 | 0.85 | 1.34 | 1.13 |
| 4.65 | 0 | 1.91 | 0.44 | 0.69 | 1.10 | 0.98 |
| 4.75 | 0.02 | 2.21 | 0.72 | 0.94 | 0.90 | 0.83 |
| 4.85 | 0 | 2.01 | 0.99 | 1.19 | 0.86 | 0.79 |
| 4.95 | 0 | 2.18 | 1.15 | 1.12 | 0.80 | 0.75 |
| 5.05 | 0.02 | 1.77 | 1.30 | 1.22 | 0.78 | 0.65 |
| 5.15 | 0 | 1.98 | 1.32 | 0.90 | 0.75 | 0.74 |
| 5.25 | 0.05 | 1.66 | 1.29 | 1.50 | 0.64 | 0.77 |
| 5.35 | 0.10 | 1.68 | 1.23 | 1.16 | 0.67 | 0.91 |
| 5.45 | 0.09 | 1.63 | 1.03 | 1.29 | 0.65 | 1.02 |
| 5.55 | 0.23 | 1.51 | 0.86 | 1.22 | 0.70 | 0.99 |
| 5.65 | 0.35 | 1.50 | 0.82 | 1.12 | 0.73 | 0.90 |
| 5.75 | 0.52 | 1.54 | 0.58 | 1.37 | 0.74 | 0.80 |
| 5.85 | 0.60 | 1.73 | 0.49 | 1.13 | 0.69 | 0.72 |
| 5.95 | 0.84 | 1.72 | 0.45 | 1.18 | 0.75 | 0.67 |

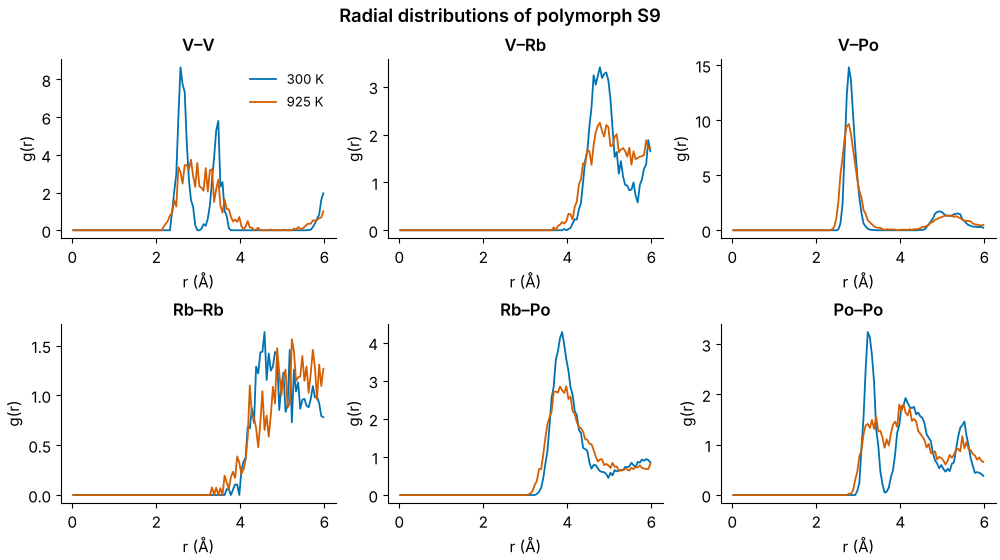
The radial distribution of each pair of elements in polymorph S9, at 300 and 925 K.

The number of neighbours is the integral of 4πr²ρ g(r) out to the minimum after the first peak, on the finer steps. A peak under 0.8 doesn't count, and a pair is left out unless g(r), smoothed, then falls to under 1 and under 0.6 of the peak within the range gathered.

| T (K) | Pair | Peak (Å) | Height | Minimum (Å) | Of the second round the first | Of the first round the second |
| --- | --- | --- | --- | --- | --- | --- |
| 300 | V–V | 2.58 | 8.6 | 3.05 | 1.00 | 1.00 |
| 450 | V–V | 2.62 | 6.3 | 3.10 | 1.00 | 1.00 |
| 300 | V–Rb | 4.78 | 3.4 | 5.65 | 4.01 | 4.01 |
| 450 | V–Rb | 4.88 | 3.1 | 5.60 | 3.90 | 3.90 |
| 300 | V–Po | 2.78 | 14.8 | 3.55 | 6.00 | 2.00 |
| 450 | V–Po | 2.78 | 12.4 | 4.05 | 6.00 | 2.00 |
| 600 | V–Po | 2.78 | 12.1 | 4.10 | 6.00 | 2.00 |
| 775 | V–Po | 2.78 | 10.5 | 4.20 | 6.00 | 2.00 |
| 925 | V–Po | 2.78 | 9.6 | 4.00 | 5.87 | 1.96 |
| 300 | Rb–Po | 3.88 | 4.3 | 5.00 | 9.17 | 3.06 |
| 450 | Rb–Po | 3.83 | 3.5 | 5.15 | 9.65 | 3.22 |
| 600 | Rb–Po | 3.83 | 3.2 | 5.30 | 9.89 | 3.30 |
| 775 | Rb–Po | 3.73 | 3.3 | 5.25 | 9.56 | 3.19 |
| 925 | Rb–Po | 3.98 | 2.9 | 5.35 | 9.82 | 3.27 |
| 300 | Po–Po | 3.23 | 3.2 | 3.70 | 2.01 | 2.01 |
| 450 | Po–Po | 3.28 | 2.5 | 3.70 | 2.02 | 2.02 |
| 600 | Po–Po | 3.28 | 2.4 | 3.70 | 1.97 | 1.97 |
| 775 | Po–Po | 3.28 | 2.2 | 3.75 | 2.07 | 2.07 |

### Vibrational spectra

Each element's spectrum is the power of the Fourier transform of its velocities, in overlapping windows of 4 ps, with the frequencies corrected for the time step. For comparison the 480 harmonic modes of the same box were found at 0 K by finite displacements, up to 7.2 THz, and none is imaginary beyond 0.3i THz. The difference between the two is from expansion and anharmonic motion.

The spectrum of V in 1/THz, smoothed by a Gaussian of σ = 0.15 THz, up to 8.1 THz and without the empty rows:

| THz | Harmonic | 300 K | 450 K | 600 K | 775 K | 925 K |
| --- | --- | --- | --- | --- | --- | --- |
| 0.12 | 0.011 | 0.017 | 0.012 | 0.014 | 0.018 | 0.022 |
| 0.38 | 0.022 | 0.031 | 0.028 | 0.027 | 0.034 | 0.035 |
| 0.62 | 0.034 | 0.040 | 0.039 | 0.035 | 0.045 | 0.045 |
| 0.88 | 0.032 | 0.039 | 0.039 | 0.039 | 0.049 | 0.051 |
| 1.12 | 0.041 | 0.045 | 0.044 | 0.047 | 0.055 | 0.059 |
| 1.38 | 0.060 | 0.054 | 0.055 | 0.054 | 0.066 | 0.071 |
| 1.62 | 0.045 | 0.053 | 0.059 | 0.057 | 0.074 | 0.077 |
| 1.88 | 0.034 | 0.048 | 0.056 | 0.055 | 0.075 | 0.072 |
| 2.12 | 0.027 | 0.044 | 0.057 | 0.052 | 0.071 | 0.065 |
| 2.38 | 0.027 | 0.043 | 0.058 | 0.058 | 0.068 | 0.064 |
| 2.62 | 0.031 | 0.050 | 0.061 | 0.070 | 0.070 | 0.065 |
| 2.88 | 0.036 | 0.065 | 0.073 | 0.076 | 0.078 | 0.065 |
| 3.12 | 0.033 | 0.080 | 0.076 | 0.071 | 0.090 | 0.070 |
| 3.38 | 0.088 | 0.077 | 0.071 | 0.069 | 0.091 | 0.084 |
| 3.62 | 0.050 | 0.072 | 0.073 | 0.079 | 0.087 | 0.093 |
| 3.88 | 0.051 | 0.080 | 0.081 | 0.089 | 0.089 | 0.101 |
| 4.12 | 0.184 | 0.078 | 0.088 | 0.096 | 0.097 | 0.115 |
| 4.38 | 0.058 | 0.070 | 0.091 | 0.105 | 0.108 | 0.136 |
| 4.62 | 0.006 | 0.082 | 0.101 | 0.112 | 0.123 | 0.163 |
| 4.88 | 0.071 | 0.100 | 0.118 | 0.133 | 0.154 | 0.179 |
| 5.12 | 0.078 | 0.109 | 0.144 | 0.179 | 0.204 | 0.200 |
| 5.38 | 0.062 | 0.152 | 0.213 | 0.254 | 0.269 | 0.233 |
| 5.62 | 0.364 | 0.298 | 0.362 | 0.379 | 0.344 | 0.276 |
| 5.88 | 0.528 | 0.522 | 0.524 | 0.476 | 0.386 | 0.307 |
| 6.12 | 0.732 | 0.636 | 0.540 | 0.442 | 0.351 | 0.290 |
| 6.38 | 0.695 | 0.498 | 0.375 | 0.314 | 0.262 | 0.234 |
| 6.62 | 0.165 | 0.268 | 0.195 | 0.188 | 0.179 | 0.180 |
| 6.88 | 0.153 | 0.125 | 0.098 | 0.111 | 0.124 | 0.137 |
| 7.12 | 0.214 | 0.060 | 0.058 | 0.071 | 0.080 | 0.104 |
| 7.38 | 0.061 | 0.036 | 0.041 | 0.051 | 0.051 | 0.083 |
| 7.62 | 0.002 | 0.026 | 0.032 | 0.039 | 0.036 | 0.067 |
| 7.88 | 0.000 | 0.021 | 0.027 | 0.030 | 0.028 | 0.053 |
| 8.12 | 0.000 | 0.017 | 0.021 | 0.023 | 0.024 | 0.040 |

The spectrum of Rb in 1/THz, smoothed by a Gaussian of σ = 0.15 THz, up to 8.1 THz and without the empty rows:

| THz | Harmonic | 300 K | 450 K | 600 K | 775 K | 925 K |
| --- | --- | --- | --- | --- | --- | --- |
| 0.12 | 0.021 | 0.097 | 0.100 | 0.093 | 0.106 | 0.107 |
| 0.38 | 0.110 | 0.165 | 0.188 | 0.181 | 0.215 | 0.207 |
| 0.62 | 0.216 | 0.240 | 0.263 | 0.297 | 0.312 | 0.324 |
| 0.88 | 0.277 | 0.336 | 0.334 | 0.411 | 0.397 | 0.413 |
| 1.12 | 0.413 | 0.451 | 0.424 | 0.457 | 0.468 | 0.446 |
| 1.38 | 0.518 | 0.502 | 0.447 | 0.455 | 0.483 | 0.458 |
| 1.62 | 0.535 | 0.465 | 0.408 | 0.447 | 0.461 | 0.437 |
| 1.88 | 0.539 | 0.448 | 0.419 | 0.412 | 0.418 | 0.389 |
| 2.12 | 0.423 | 0.430 | 0.423 | 0.353 | 0.348 | 0.349 |
| 2.38 | 0.411 | 0.339 | 0.348 | 0.291 | 0.259 | 0.284 |
| 2.62 | 0.342 | 0.226 | 0.246 | 0.221 | 0.181 | 0.194 |
| 2.88 | 0.147 | 0.127 | 0.156 | 0.144 | 0.115 | 0.124 |
| 3.12 | 0.034 | 0.061 | 0.087 | 0.086 | 0.070 | 0.079 |
| 3.38 | 0.004 | 0.030 | 0.045 | 0.045 | 0.043 | 0.051 |
| 3.62 | 0.001 | 0.015 | 0.025 | 0.023 | 0.026 | 0.032 |
| 3.88 | 0.000 | 0.008 | 0.016 | 0.014 | 0.017 | 0.019 |
| 4.12 | 0.001 | 0.005 | 0.010 | 0.009 | 0.012 | 0.012 |
| 4.38 | 0.000 | 0.003 | 0.006 | 0.006 | 0.008 | 0.010 |
| 4.62 | 0.000 | 0.002 | 0.004 | 0.004 | 0.006 | 0.007 |
| 4.88 | 0.000 | 0.001 | 0.003 | 0.003 | 0.004 | 0.005 |
| 5.12 | 0.000 | 0.001 | 0.002 | 0.002 | 0.003 | 0.004 |
| 5.38 | 0.000 | 0.001 | 0.001 | 0.002 | 0.002 | 0.003 |
| 5.62 | 0.000 | 0.000 | 0.001 | 0.001 | 0.001 | 0.002 |
| 5.88 | 0.000 | 0.000 | 0.001 | 0.001 | 0.001 | 0.001 |
| 6.12 | 0.000 | 0.000 | 0.001 | 0.001 | 0.001 | 0.001 |
| 6.38 | 0.000 | 0.000 | 0.000 | 0.000 | 0.001 | 0.001 |
| 6.62 | 0.000 | 0.000 | 0.000 | 0.000 | 0.000 | 0.001 |

The spectrum of Po in 1/THz, smoothed by a Gaussian of σ = 0.15 THz, up to 8.1 THz and without the empty rows:

| THz | Harmonic | 300 K | 450 K | 600 K | 775 K | 925 K |
| --- | --- | --- | --- | --- | --- | --- |
| 0.12 | 0.050 | 0.075 | 0.060 | 0.078 | 0.093 | 0.132 |
| 0.38 | 0.124 | 0.155 | 0.151 | 0.158 | 0.190 | 0.230 |
| 0.62 | 0.210 | 0.225 | 0.220 | 0.231 | 0.268 | 0.303 |
| 0.88 | 0.236 | 0.287 | 0.271 | 0.312 | 0.315 | 0.341 |
| 1.12 | 0.363 | 0.387 | 0.368 | 0.403 | 0.373 | 0.367 |
| 1.38 | 0.493 | 0.445 | 0.432 | 0.430 | 0.427 | 0.389 |
| 1.62 | 0.417 | 0.437 | 0.417 | 0.405 | 0.438 | 0.395 |
| 1.88 | 0.374 | 0.400 | 0.390 | 0.377 | 0.392 | 0.364 |
| 2.12 | 0.357 | 0.347 | 0.382 | 0.337 | 0.321 | 0.307 |
| 2.38 | 0.343 | 0.301 | 0.334 | 0.293 | 0.264 | 0.257 |
| 2.62 | 0.295 | 0.269 | 0.271 | 0.267 | 0.236 | 0.219 |
| 2.88 | 0.297 | 0.233 | 0.226 | 0.220 | 0.192 | 0.171 |
| 3.12 | 0.206 | 0.152 | 0.156 | 0.140 | 0.124 | 0.118 |
| 3.38 | 0.064 | 0.075 | 0.083 | 0.075 | 0.073 | 0.072 |
| 3.62 | 0.016 | 0.035 | 0.041 | 0.038 | 0.043 | 0.043 |
| 3.88 | 0.003 | 0.015 | 0.023 | 0.023 | 0.027 | 0.030 |
| 4.12 | 0.008 | 0.009 | 0.015 | 0.017 | 0.020 | 0.023 |
| 4.38 | 0.003 | 0.007 | 0.011 | 0.013 | 0.016 | 0.019 |
| 4.62 | 0.000 | 0.006 | 0.009 | 0.011 | 0.014 | 0.017 |
| 4.88 | 0.001 | 0.005 | 0.008 | 0.010 | 0.013 | 0.016 |
| 5.12 | 0.001 | 0.005 | 0.008 | 0.012 | 0.013 | 0.015 |
| 5.38 | 0.004 | 0.008 | 0.011 | 0.014 | 0.015 | 0.015 |
| 5.62 | 0.023 | 0.013 | 0.016 | 0.019 | 0.017 | 0.016 |
| 5.88 | 0.029 | 0.020 | 0.021 | 0.023 | 0.019 | 0.017 |
| 6.12 | 0.031 | 0.022 | 0.020 | 0.021 | 0.017 | 0.015 |
| 6.38 | 0.023 | 0.017 | 0.013 | 0.015 | 0.012 | 0.012 |
| 6.62 | 0.004 | 0.008 | 0.007 | 0.009 | 0.008 | 0.009 |
| 6.88 | 0.002 | 0.003 | 0.003 | 0.005 | 0.006 | 0.007 |
| 7.12 | 0.003 | 0.002 | 0.002 | 0.003 | 0.004 | 0.006 |
| 7.38 | 0.001 | 0.001 | 0.002 | 0.002 | 0.003 | 0.004 |
| 7.62 | 0.000 | 0.001 | 0.001 | 0.002 | 0.002 | 0.004 |
| 7.88 | 0.000 | 0.001 | 0.001 | 0.002 | 0.002 | 0.003 |
| 8.12 | 0.000 | 0.001 | 0.001 | 0.001 | 0.001 | 0.002 |

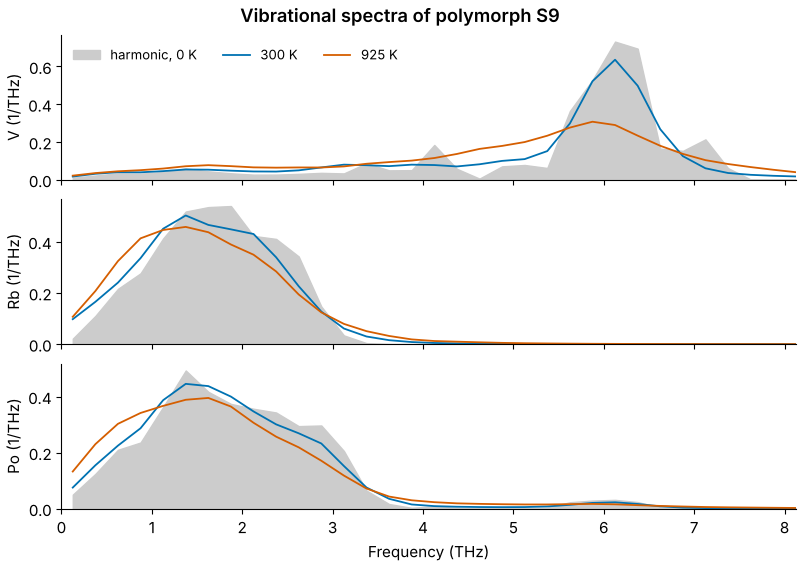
Each element's vibrational spectrum in polymorph S9, from its velocities at 300 and 925 K, over the harmonic spectrum of the same box at 0 K (grey). Each curve has an area of 1.

Each element's mean frequency is the first moment of its spectrum before smoothing, from 0.2 THz to a quarter above the highest harmonic mode. Broad tails count in it, so it can rise while the peaks fall. The table has it in THz, with the error from the scatter between parts of the run, as a root mean square over the temperatures, and its change from the harmonic one.

| Element | Harmonic | 300 K | 450 K | 600 K | 775 K | 925 K |
| --- | --- | --- | --- | --- | --- | --- |
| V | 5.43 | 5.24 ± 0.03 (−3.6%) | 5.13 ± 0.03 (−5.6%) | 5.10 ± 0.03 (−6.1%) | 4.91 ± 0.03 (−9.5%) | 4.96 ± 0.03 (−8.7%) |
| Rb | 1.70 | 1.64 ± 0.03 (−3.7%) | 1.68 ± 0.03 (−1.2%) | 1.63 ± 0.03 (−4.4%) | 1.58 ± 0.03 (−6.9%) | 1.61 ± 0.03 (−5.3%) |
| Po | 1.94 | 1.89 ± 0.02 (−2.9%) | 1.93 ± 0.02 (−0.5%) | 1.92 ± 0.02 (−1.4%) | 1.87 ± 0.02 (−3.6%) | 1.84 ± 0.02 (−5.1%) |
